# Simulated properties of Cs8Sr2Mn2HgPb3Br24, polymorph S446

The nominal charges in Cs8Sr2Mn2HgPb3Br24 are Cs +1, Sr +2, Mn +2, Hg +2, Pb +2 and Br -1. A structure search gave the polymorphs and their orderings their names. “The learned potential” is the interatomic potential of that search. Our DFT code, like VASP, is a plane-wave DFT code. r²SCAN+EpsX is a hybrid whose share of exact exchange is set by the crystal's calculated ε∞. These logs supplement a report on the compound, whose other calculations supply the inputs that aren't derived here.

S446, an ordered state, as relaxed in r²SCAN+rVV10 with no U, in fractional coordinates:
P1; a 11.369, b 11.405, c 13.808, α 113.5, β 113.9, γ 90.4
Cs 0.862 0.830 0.978
Cs 0.120 0.150 0.510
Cs 0.870 0.372 0.995
Cs 0.126 0.656 0.520
Cs 0.351 0.375 0.007
Cs 0.662 0.645 0.507
Cs 0.342 0.849 0.994
Cs 0.659 0.127 0.496
Sr 0.502 0.001 0.753
Sr 0.756 0.254 0.251
Mn 0.749 0.754 0.248
Mn 0.997 0.498 0.748
Hg 0.996 0.000 0.743
Pb 0.250 0.248 0.249
Pb 0.246 0.750 0.251
Pb 0.499 0.497 0.752
Br 0.976 0.707 0.236
Br 0.321 0.521 0.294
Br 0.505 0.280 0.814
Br 0.741 0.997 0.709
Br 0.491 0.720 0.693
Br 0.181 0.978 0.209
Br 0.027 0.331 0.294
Br 0.253 0.997 0.782
Br 0.615 0.664 0.016
Br 0.343 0.928 0.499
Br 0.119 0.597 0.983
Br 0.896 0.871 0.497
Br 0.482 0.187 0.205
Br 0.795 0.996 0.269
Br 0.992 0.740 0.758
Br 0.228 0.509 0.737
Br 0.009 0.257 0.739
Br 0.709 0.512 0.235
Br 0.525 0.791 0.269
Br 0.765 0.483 0.757
Br 0.082 0.130 0.984
Br 0.868 0.395 0.514
Br 0.692 0.094 0.002
Br 0.399 0.309 0.501
Cs has 8 to 10 Br at 3.52–4.31 Å (uncounted ones from 4.35); Sr has 6 Br at 2.94–3.07 Å; Mn has 6 Br at 2.66–2.83 Å; Hg has 6 Br at 2.74–3.05 Å; Pb has 6 Br at 2.90–3.09 Å.
By those neighbours, the Cs polyhedra share corners, edges and faces with one another and form a three-dimensional network; the Sr polyhedra share corners with one another and form isolated groups; no two Mn share an anion; no two Hg share an anion; the Pb polyhedra share corners with one another and form chains. All the bonds between cations and anions together form a three-dimensional network.

A calculation below may use another cell or other axes, or relax the structure again.

## Magnetism of Cs8Sr2Mn2HgPb3Br24, polymorph S446

These runs look for the magnetic ground state. They fix a Hubbard U, try several fillings of the open shells, and go on to compare spin orders where there are any to compare.

Starting structure, polymorph S446, as r²SCAN+rVV10 relaxed it
atoms  volume (Å³ an atom)
40     36.754

Our DFT code, linear response in r²SCAN+U, polymorph S446, in a first state, with U in = Mn 4.0 eV, cell repeated 1×1×1
Crystal: 40 atoms, lattice volume = 1470.177 Å³
Mn (atom 0 and its equivalents): n₀ = 5.1861, χ₀ = -0.0529 eV⁻¹, χ = -0.0461 eV⁻¹, U = 2.782 eV
Mn (atom 1 and its equivalents): n₀ = 5.1960, χ₀ = -0.0554 eV⁻¹, χ = -0.0477 eV⁻¹, U = 2.899 eV

Our DFT code, linear response in r²SCAN+U, polymorph S446, in the lowest state of the search below, with U in = Mn 2.84 eV, cell repeated 1×1×1
Crystal: 40 atoms, lattice volume = 1470.177 Å³
Mn (atom 0 and its equivalents): n₀ = 5.2103, χ₀ = -0.0634 eV⁻¹, χ = -0.0533 eV⁻¹, U = 2.962 eV
Mn (atom 1 and its equivalents): n₀ = 5.2207, χ₀ = -0.0662 eV⁻¹, χ = -0.0550 eV⁻¹, U = 3.074 eV

U by element, polymorph S446. The U used comes from the state before the last search, as the mean over that element's sites, and the last column is how far it moves when recalculated in that search's lowest state
element  U used (eV)  from             change (eV)
Mn       2.84         linear response  0.18

Occupation-matrix control in r²SCAN+U, polymorph S446, Mn with 5 electrons: 5 of 5 starts converged (the shell has 1 high-spin filling), and the lowest 5 are listed
start                        above lowest (eV an ion)  gap (eV)  moments (μB)
↑ z2 xz yz x2-y2 xy, ↓ none  0.0000                    1.93      Mn +4.58,+4.57
↑ xz yz x2-y2 xy, ↓ xy       1.0251                    1.85      Mn +2.83,+4.57
↑ xz yz x2-y2 xy, ↓ yz       2.5991                    0.89      Mn +2.90,+2.89
↑ xz yz xy, ↓ xz yz          3.9392                    1.80      Mn +0.96,+0.96
↑ xz yz xy, ↓ yz xy          3.9583                    1.83      Mn +0.96,+0.96

Our DFT code, U-ramping in r²SCAN+U, polymorph S446 (some columns)
ramp step   1: up U = 0.0000 eV  F+E_penalty+E_count = -177091.09795525 eV  (n_scf = 22, accepted)
ramp step   2: up U = 0.2500 eV  F+E_penalty+E_count = -177091.02036397 eV  (n_scf = 9, accepted)
ramp step   3: up U = 0.5000 eV  F+E_penalty+E_count = -177090.94476876 eV  (n_scf = 9, accepted)
ramp step   4: up U = 1.0000 eV  F+E_penalty+E_count = -177090.79931816 eV  (n_scf = 11, accepted)
ramp step   5: up U = 1.5000 eV  F+E_penalty+E_count = -177090.66113976 eV  (n_scf = 10, accepted)
ramp step   6: up U = 2.2500 eV  F+E_penalty+E_count = -177090.46659907 eV  (n_scf = 11, accepted)
ramp step   7: up U = 2.8400 eV  F+E_penalty+E_count = -177090.32356110 eV  (n_scf = 10, accepted)

The routes to the ground state at that U, polymorph S446. Each is named for its start, which the run is free to leave. The fillings tried have the nominal charge's count of electrons, or one within an electron of it. Where none of them beat the state that the search began with, an element's lowest filling is that state's
route                          E (eV)         gap (eV)  moments (μB)
lowest of all                  -177090.32609  2.032     Mn +4.58,-4.57
each element's lowest filling  -177090.32356  1.933     Mn +4.58,+4.57
Our code's search              -177090.32609  2.032     Mn +4.58,-4.57
U-ramping                      -177090.32356  1.933     Mn +4.58,+4.57

The state that goes on, after relaxation of the cell and atoms in r²SCAN+U+D4, polymorph S446
state      atoms  volume (Å³ an atom)  space group  E (eV)         gap (eV)  moments (μB)
filling 1  40     37.476               P1           -177093.34458  1.907     Mn +4.60,+4.60

The primitive cell to which the supercells and wavevectors below refer, and its spins, polymorph S446
a =  11.4412  -0.0339   0.0043  (Å; length 11.441)
b =  -0.0093  11.4754   0.0146  (Å; length 11.475)
c =   5.6748   5.5664  11.4270  (Å; length 13.920)
element  fractional position   moment (μB)
Mn       0.2525 0.2468 0.2473  +4.61
Mn       0.0030 0.5019 0.7485  +4.60

Collinear spin orders in r²SCAN+U, polymorph S446: the lowest 12 of 12, each against parallel spins in its own supercell (rows of the matrix on the primitive cell)
supercell    spins  above parallel (meV a primitive cell)  gap (eV)
101/010/002  uddu   -2.528                                 2.05
200/010/001  uddu   -2.462                                 2.04
100/010/002  uddu   -2.004                                 2.01
100/010/001  ud     -1.859                                 2.05
101/011/002  uudd   -1.608                                 2.08
101/011/002  uddu   -1.509                                 2.08
200/010/001  uudd   -1.064                                 2.03
101/010/002  uudd   -1.047                                 2.03
100/011/002  uudd   -0.880                                 2.12
100/011/002  uuud   -0.691                                 2.07
100/011/002  uddu   -0.508                                 2.08
100/010/002  uudd   -0.106                                 2.00

The order that is called the lowest from here on, polymorph S446
uddu in 101/010/002

Our DFT code, HSE06, polymorph S446, the lowest order, run in supercell 101/010/002
Crystal: 80 atoms, lattice volume = 2998.098 Å³
Magnetization: 0.0000 μB (352.0000 up, 352.0000 down)
Absolute magnetization: 20.2218 μB (∫|ρ↑−ρ↓|, with the PAW one-centre terms)
E sigma→0 (E₀):  -353490.477990 eV

Our DFT code, HSE06, polymorph S446, a rival (ud in 100/010/001), run in supercell 101/010/002
Crystal: 80 atoms, lattice volume = 2998.098 Å³
Magnetization: 0.0000 μB (352.0000 up, 352.0000 down)
Absolute magnetization: 20.2415 μB (∫|ρ↑−ρ↓|, with the PAW one-centre terms)
E sigma→0 (E₀):  -353490.471031 eV

Classical Monte Carlo on the fitted couplings, without anisotropy, polymorph S446. The order parameter m is the root of the spins' share in their strongest wavevector, and the other columns are the largest cell's. χ is from the net moment's mean square with nothing subtracted, so in a cell with a net moment it grows with the cell
T (K)  m, 432 spins  m, 1600 spins  m, 4704 spins  C (k_B a spin)  χ (μB/T a spin)  net moment / saturation  wavevector
1.04   0.891         0.887          0.883          1.01            0.392            0.004                    0.5 0 0.5
1.38   0.852         0.845          0.840          1.12            0.356            0.004                    0.5 0 0.5
1.83   0.793         0.782          0.776          1.26            0.352            0.005                    0.5 0 0.5
2.27   0.724         0.712          0.705          1.25            0.359            0.006                    0.5 0 0.5
3.01   0.555         0.528          0.514          2.18            0.428            0.007                    0.5 0 0.5
3.99   0.220         0.135          0.093          0.73            0.455            0.008                    0.5 0 0.417
5      0.179         0.107          0.068          0.36            0.447            0.009                    0.5 0.071 0.5
6.55   0.161         0.092          0.058          0.23            0.383            0.010                    0.429 0 0.417

Peaks in that Monte Carlo, polymorph S446
spins  peak of m's variance (K)  maximum of smoothed C (K)  its height (k_B a spin)
432    3.46                      3.23                       1.88
1600   3.41                      3.23                       1.89
4704   3.44                      3.23                       2.10
peak of m's variance for 8 sets of couplings drawn from the fit's errors, each cooled through half as many temperatures, 432 spins (K): 4.66, 3.1, 2.96, 3.1, 3.7, 3.1, 3.65, 2.64
their standard deviation (K): 0.63
m at the lowest temperature (0.108 K), from the smallest cell to the largest: 0.990, 0.989, 0.989
the largest cell's strongest wavevector at the 50 temperatures below the peak: 0.5 0 0.5 at 50
its highest m there: 0.989

The lowest order after its own relaxation in r²SCAN+U+D4, polymorph S446. A supercell has its own k-mesh, so this energy doesn't compare with the primitive cell's
state         atoms  volume (Å³ an atom)  space group  E (eV)         gap (eV)  moments (μB)
lowest order  80     37.476               P1           -354186.69444  2.049     Mn +4.60,-4.60,-4.60,+4.60



Our DFT code, the lowest of the runs with spin–orbit coupling, polymorph S446. Fully relativistic potentials give this energy a zero of its own
Magnetization: |M| = 0.0000 μB,  M = (-0.0000, +0.0000, -0.0000) μB
E sigma→0 (E₀):  -353537.211280 eV
--- Hubbard shell moments (per corrected site; Tr N in electrons; μ in μ_B) ---
  shell 0 (Mn): Tr N=5.1998  μ_S=(+2.1487, -1.5438, -3.9663)  μ_L=(+0.0029, -0.0022, -0.0065)  μ=(+2.1517, -1.5460, -3.9728)
  shell 1 (Mn): Tr N=5.2102  μ_S=(-2.1427, +1.5394, +3.9548)  μ_L=(-0.0034, +0.0024, +0.0061)  μ=(-2.1461, +1.5418, +3.9609)
  shell 2 (Mn): Tr N=5.1998  μ_S=(-2.1487, +1.5438, +3.9663)  μ_L=(-0.0029, +0.0022, +0.0065)  μ=(-2.1517, +1.5460, +3.9728)
  shell 3 (Mn): Tr N=5.2102  μ_S=(+2.1427, -1.5394, -3.9548)  μ_L=(+0.0034, -0.0024, -0.0061)  μ=(+2.1461, -1.5418, -3.9609)

Our DFT code, high-frequency dielectric tensor by linear response in HSE06, polymorph S446, and the hybrid's share of exact exchange
  3.373   -0.012   -0.021
 -0.012    3.398   -0.034
 -0.021   -0.034    3.418
3 / trace = 3 / 10.189 = 0.294
Our DFT code warned that the k-mesh looks too coarse for this response.

On the structure relaxed in r2SCAN+EpsX+D4, polymorph S446 (80 atoms, P1, 36.909 Å³ an atom). The gaps are between the points of a coarse k-mesh, and so are upper limits
method and order                E (eV)         gap (eV)  net moment (μB)  moments (μB)
r2SCAN+EpsX+D4, lowest order    -354138.05284  3.972     0.0              Mn +4.62,-4.61,-4.62,+4.61
r2SCAN+EpsX+D4, parallel spins  -354138.04153  3.811     20.0             Mn +4.63,+4.61,+4.63,+4.61
HSE06+D4, lowest order          -353506.21269  2.734     0.0              Mn +4.57,-4.55,-4.57,+4.55

The lowest order's own cell after that relaxation, and its moments over 0.3 μB, polymorph S446
a =  -0.0044  11.3667   0.0265  (Å; length 11.367)
b =  -5.7623   5.5565  11.4653  (Å; length 13.983)
c =  16.9556   5.4992  11.3944  (Å; length 21.156)
element  fractional position   moment (μB)
Mn       0.2468 0.9967 0.2519  +4.62
Mn       0.4989 0.3741 0.3756  -4.61
Mn       0.2468 0.4967 0.7519  -4.62
Mn       0.4989 0.8741 0.8756  +4.61

### Limits

An order is the lowest only among the collinear ones that were tried, and on the one state of the open shells that they started from. Any temperature is for classical spins with fitted couplings. For an open f shell that isn't half filled, those leave out the shell's large anisotropy, and the temperature is no prediction.

## Thermal expansion and heat capacity of polymorph S446

The phonons here are calculated in the learned interatomic potential that was used for the structure search.

A harmonic crystal doesn't expand. A real one does because its frequencies change with strain, so that straining it can lower the phonons' free energy at the cost of some elastic energy. Two routes are taken. The first expands to first order about the static structure, which gives every direction. The second finds the least of the free energy over several volumes, which also gives the bulk modulus against temperature, but it keeps the static shape of the cell at each volume. Neither includes the change of frequency that the phonons' own amplitudes bring.

### Polymorph S446

The structure (P1, 40 atoms) was taken from DFT and relaxed again in the learned potential, since phonons need a structure at rest in the forces that are used. Its volume went from 36.754 to 36.394 Å³ per atom, a change of −1.0%, and the furthest that an atom moved within the cell was 0.312 Å. The conventional cell is then a = 11.348, b = 11.358 and c = 13.772 Å, with α = 113.7°, β = 114.1° and γ = 89.8°.

The force constants come from moving each of the 40 atoms of the primitive cell by ±0.02 Å along three axes, in a supercell of 1360 atoms whose shortest repeat is 38.5 Å. On a mesh of 8×8×6 wave vectors, which avoids Γ, the frequencies reach 6.02 THz and average 2.32 THz. As interpolated, the lowest is imaginary, at 0.20i THz, and the 0.37% of the modes that are imaginary or under 0.1 THz are left out of every sum.

The softest interpolated modes were calculated again in supercells that hold their wave vectors, which are given in the conventional cell's reciprocal axes.

| q | Atoms in the supercell | Lowest mode as interpolated (THz) | Calculated directly (THz) |
| --- | --- | --- | --- |
| (7/17, −7/17, 4/17) | 680 | 0.21i | 0.21i |
| (−1/2, −1/2, 1/2) | 80 | 0.20i | 0.17i |

The mesh's modes are spread as follows, per atom of the crystal. Each mode is divided among the elements by their shares of its kinetic energy.

| Frequency (THz) | All | Mn | Br | Sr | Cs | Hg | Pb |
| --- | --- | --- | --- | --- | --- | --- | --- |
| 0.00 to 0.20 | 0.0118 | 0.0004 | 0.0067 | 0.0003 | 0.0033 | 0.0004 | 0.0008 |
| 0.20 to 0.40 | 0.0418 | 0.0006 | 0.0231 | 0.0009 | 0.0125 | 0.0014 | 0.0032 |
| 0.40 to 0.60 | 0.1085 | 0.0011 | 0.0549 | 0.0016 | 0.0373 | 0.0047 | 0.0089 |
| 0.60 to 0.80 | 0.1573 | 0.0013 | 0.0734 | 0.0021 | 0.0605 | 0.0086 | 0.0113 |
| 0.80 to 1.00 | 0.1809 | 0.0019 | 0.0853 | 0.0024 | 0.0664 | 0.0104 | 0.0144 |
| 1.00 to 1.20 | 0.2125 | 0.0021 | 0.1030 | 0.0033 | 0.0766 | 0.0085 | 0.0189 |
| 1.20 to 1.40 | 0.1927 | 0.0022 | 0.1022 | 0.0038 | 0.0610 | 0.0055 | 0.0180 |
| 1.40 to 1.61 | 0.2012 | 0.0024 | 0.1183 | 0.0044 | 0.0526 | 0.0052 | 0.0183 |
| 1.61 to 1.81 | 0.1921 | 0.0022 | 0.1160 | 0.0035 | 0.0478 | 0.0057 | 0.0168 |
| 1.81 to 2.01 | 0.1915 | 0.0019 | 0.1236 | 0.0037 | 0.0426 | 0.0037 | 0.0161 |
| 2.01 to 2.21 | 0.1970 | 0.0017 | 0.1271 | 0.0048 | 0.0496 | 0.0024 | 0.0115 |
| 2.21 to 2.41 | 0.1900 | 0.0018 | 0.1294 | 0.0064 | 0.0429 | 0.0019 | 0.0076 |
| 2.41 to 2.61 | 0.1758 | 0.0020 | 0.1291 | 0.0046 | 0.0271 | 0.0010 | 0.0120 |
| 2.61 to 2.81 | 0.1090 | 0.0019 | 0.0804 | 0.0039 | 0.0103 | 0.0011 | 0.0114 |
| 2.81 to 3.01 | 0.0503 | 0.0019 | 0.0350 | 0.0023 | 0.0018 | 0.0011 | 0.0081 |
| 3.01 to 3.21 | 0.0810 | 0.0053 | 0.0568 | 0.0036 | 0.0014 | 0.0018 | 0.0121 |
| 3.21 to 3.41 | 0.0733 | 0.0051 | 0.0507 | 0.0085 | 0.0008 | 0.0004 | 0.0077 |
| 3.41 to 3.61 | 0.0745 | 0.0080 | 0.0444 | 0.0093 | 0.0008 | 0.0004 | 0.0115 |
| 3.61 to 3.81 | 0.0395 | 0.0049 | 0.0252 | 0.0053 | 0.0003 | 0.0003 | 0.0033 |
| 3.81 to 4.01 | 0.0363 | 0.0032 | 0.0264 | 0.0038 | 0.0002 | 0.0002 | 0.0026 |
| 4.01 to 4.21 | 0.0414 | 0.0095 | 0.0257 | 0.0033 | 0.0002 | 0.0001 | 0.0026 |
| 4.21 to 4.41 | 0.0504 | 0.0102 | 0.0329 | 0.0050 | 0.0002 | 0.0001 | 0.0019 |
| 4.41 to 4.62 | 0.0518 | 0.0104 | 0.0322 | 0.0072 | 0.0002 | 0.0003 | 0.0016 |
| 4.62 to 4.82 | 0.0543 | 0.0147 | 0.0317 | 0.0064 | 0.0002 | 0.0002 | 0.0010 |
| 4.82 to 5.02 | 0.0668 | 0.0142 | 0.0399 | 0.0109 | 0.0003 | 0.0005 | 0.0011 |
| 5.02 to 5.22 | 0.0495 | 0.0115 | 0.0275 | 0.0092 | 0.0001 | 0.0008 | 0.0004 |
| 5.22 to 5.42 | 0.0385 | 0.0077 | 0.0227 | 0.0068 | 0.0002 | 0.0006 | 0.0006 |
| 5.42 to 5.62 | 0.0539 | 0.0080 | 0.0324 | 0.0117 | 0.0002 | 0.0011 | 0.0006 |
| 5.62 to 5.82 | 0.0406 | 0.0065 | 0.0233 | 0.0076 | 0.0002 | 0.0026 | 0.0004 |
| 5.82 to 6.02 | 0.0281 | 0.0049 | 0.0159 | 0.0033 | 0.0001 | 0.0037 | 0.0002 |

#### Heat capacity and entropy

With x = hν/kT, a mode adds k·x²eˣ/(eˣ − 1)² to the heat capacity, k[x/(eˣ − 1) − ln(1 − e⁻ˣ)] to the entropy, and hν/2 + kT ln(1 − e⁻ˣ) to the free energy. These are averaged over the mesh, and given per atom. The mean square frequency is 7.41 THz², which corresponds to a Debye temperature of (h/k)·√(5⟨ν²⟩/3) = 169 K.

| T (K) | Free energy (meV) | Energy (meV) | Entropy (k) | Cv (k) | Cv (J/(g K)) |
| --- | --- | --- | --- | --- | --- |
| 0 | 14.40 | 14.40 | 0.0000 | 0.0000 | 0.0000 |
| 30 | 13.50 | 15.94 | 0.9454 | 1.3677 | 0.1113 |
| 40 | 12.49 | 17.29 | 1.3927 | 1.7401 | 0.1416 |
| 50 | 11.10 | 18.91 | 1.8118 | 2.0126 | 0.1637 |
| 75 | 6.19 | 23.74 | 2.7157 | 2.4246 | 0.1972 |
| 100 | −0.47 | 29.21 | 3.4448 | 2.6322 | 0.2141 |
| 125 | −8.56 | 35.02 | 4.0456 | 2.7465 | 0.2234 |
| 150 | −17.84 | 41.01 | 4.5529 | 2.8146 | 0.2290 |
| 200 | −39.30 | 53.32 | 5.3739 | 2.8872 | 0.2349 |
| 250 | −63.90 | 65.84 | 6.0224 | 2.9227 | 0.2378 |
| 300 | −91.03 | 78.48 | 6.5572 | 2.9424 | 0.2394 |
| 350 | −120.29 | 91.19 | 7.0118 | 2.9545 | 0.2404 |
| 400 | −151.37 | 103.94 | 7.4068 | 2.9625 | 0.2410 |
| 450 | −184.05 | 116.71 | 7.7561 | 2.9679 | 0.2414 |
| 500 | −218.16 | 129.51 | 8.0690 | 2.9719 | 0.2418 |
| 600 | −290.10 | 155.14 | 8.6113 | 2.9770 | 0.2422 |
| 700 | −366.33 | 180.81 | 9.0705 | 2.9801 | 0.2424 |
| 800 | −446.25 | 206.50 | 9.4686 | 2.9822 | 0.2426 |
| 900 | −529.39 | 232.21 | 9.8199 | 2.9836 | 0.2427 |
| 1000 | −615.39 | 257.92 | 10.1343 | 2.9845 | 0.2428 |

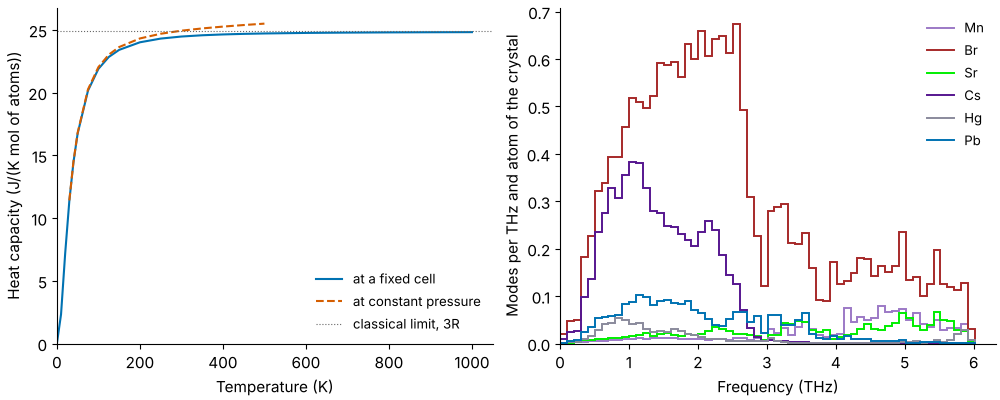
The lattice's heat capacity in S446 (left), and the density of the phonons from which it comes, divided among the elements by their shares of each mode's kinetic energy (right). The curve at constant pressure ends before the strain from warming passes 1.7% in the mean or 3% in one direction.

#### Stiffness

The cell was strained by ±0.6% in each of the six Voigt directions, with shears as engineering strains, and its atoms were relaxed each time. x, y and z are the Cartesian axes in which the conventional cell's unit vectors are a = (−1.000, 0.000, 0.000), b = (−0.002, −1.000, 0.000), c = (0.409, 0.400, 0.820). Stresses are in GPa, and positive in tension.

| Strain | xx | yy | zz | yz | xz | xy | Energy (meV/atom) | Largest shift (Å) |
| --- | --- | --- | --- | --- | --- | --- | --- | --- |
| +xx | 0.179 | 0.081 | 0.061 | 0.004 | 0.003 | 0.007 | 0.123 | 0.052 |
| −xx | −0.158 | −0.076 | −0.029 | −0.007 | −0.007 | −0.007 | 0.111 | 0.069 |
| +yy | 0.081 | 0.182 | 0.086 | −0.007 | −0.003 | 0.001 | 0.128 | 0.050 |
| −yy | −0.080 | −0.187 | −0.085 | 0.007 | 0.004 | 0.001 | 0.127 | 0.049 |
| +zz | 0.061 | 0.086 | 0.159 | −0.008 | 0.001 | −0.012 | 0.108 | 0.051 |
| −zz | −0.043 | −0.086 | −0.140 | 0.007 | −0.003 | 0.013 | 0.088 | 0.076 |
| +yz | 0.005 | −0.008 | −0.007 | 0.040 | 0.000 | −0.002 | 0.030 | 0.018 |
| −yz | −0.007 | 0.007 | 0.007 | −0.040 | −0.001 | 0.002 | 0.027 | 0.020 |
| +xz | 0.003 | −0.004 | 0.002 | 0.001 | 0.037 | 0.001 | 0.027 | 0.017 |
| −xz | −0.005 | 0.003 | −0.003 | 0.000 | −0.036 | −0.001 | 0.027 | 0.019 |
| +xy | 0.006 | 0.001 | −0.013 | −0.002 | 0.001 | 0.031 | 0.024 | 0.024 |
| −xy | −0.009 | 0.001 | 0.012 | 0.003 | −0.001 | −0.032 | 0.022 | 0.019 |

Each column of the stiffness is the difference between two such stresses over 0.012. So C₁₁ = (0.179 − (−0.158))/0.012 = 28.1 GPa. Making the matrix symmetric and giving it the relaxed structure's symmetry changes no entry by more than 0.6 GPa.

| C (GPa) | xx | yy | zz | yz | xz | xy |
| --- | --- | --- | --- | --- | --- | --- |
| xx | 28.1 | 13.3 | 8.0 | 0.9 | 0.8 | 1.2 |
| yy | 13.3 | 30.8 | 14.3 | −1.2 | −0.6 | 0.0 |
| zz | 8.0 | 14.3 | 24.9 | −1.2 | 0.4 | −2.1 |
| yz | 0.9 | −1.2 | −1.2 | 6.7 | 0.1 | −0.4 |
| xz | 0.8 | −0.6 | 0.4 | 0.1 | 6.1 | 0.1 |
| xy | 1.2 | 0.0 | −2.1 | −0.4 | 0.1 | 5.3 |

Its least eigenvalue is 4.6 GPa, so it resists every strain. Its inverse is the compliance S, and one over the sum of S's upper left nine entries is the static bulk modulus under even pressure, 16.5 GPa.

#### Grüneisen parameters

The force constants were calculated again in each of the twelve strained cells. A mode with eigenvector e and angular frequency ω then has γᵢ = −⟨e|∂D/∂εᵢ|e⟩/(2ω²) = −∂ln ω/∂εᵢ, where D is the dynamical matrix, and its volume parameter is the mean of γ along x, y and z. The optical modes at Γ are these. Modes within 0.005 THz share their mean. No separate long-range electric term is added to the phonons, so the splitting of longitudinal from transverse optical modes is missing at Γ and rough near it.

| Mode | THz | Mostly | γ xx | γ yy | γ zz | γ volume |
| --- | --- | --- | --- | --- | --- | --- |
| 4 | 0.43 | Br 65% | −7.45 | −0.11 | −6.45 | −4.67 |
| 5 | 0.50 | Br 52% | −1.92 | −2.61 | 3.61 | −0.31 |
| 6 | 0.54 | Br 57% | −11.83 | −9.94 | −3.50 | −8.42 |
| 7 | 0.58 | Cs 54% | 0.19 | −4.94 | 14.18 | 3.14 |
| 8 | 0.60 | Br 53% | −0.66 | 0.34 | −0.30 | −0.21 |
| 9 | 0.64 | Br 42% | −0.68 | 1.31 | 0.51 | 0.38 |
| 10 | 0.66 | Br 52% | 0.91 | −0.96 | 1.27 | 0.41 |
| 11 | 0.70 | Hg 36% | −3.96 | 3.00 | −1.10 | −0.69 |
| 12 | 0.71 | Br 50% | −0.65 | 2.17 | −0.19 | 0.44 |
| 13 | 0.75 | Br 48% | −2.51 | −3.27 | 0.34 | −1.81 |
| 14 | 0.78 | Br 53% | −0.15 | −1.76 | 4.23 | 0.77 |
| 15 | 0.82 | Br 43% | −0.12 | 1.75 | −0.35 | 0.43 |
| 16 | 0.83 | Br 44% | 0.63 | 0.41 | 0.45 | 0.50 |
| 17 | 0.89 | Br 49% | 0.24 | 2.91 | −0.33 | 0.94 |
| 18 | 0.91 | Br 50% | 1.66 | 1.43 | −0.25 | 0.95 |
| 19 | 0.94 | Br 51% | 0.23 | 0.55 | 2.38 | 1.05 |
| 20 | 0.96 | Br 50% | −1.35 | 1.54 | −0.30 | −0.04 |
| 21 | 0.97 | Br 48% | 0.80 | 2.90 | 0.20 | 1.30 |
| 22 | 0.99 | Br 41% | 1.34 | 1.46 | 2.23 | 1.68 |
| 23 | 1.02 | Br 45% | 1.85 | 0.51 | 2.48 | 1.61 |
| 24 | 1.07 | Br 56% | −0.88 | 0.50 | 1.64 | 0.42 |
| 25 | 1.09 | Cs 41% | 2.08 | 1.21 | 1.29 | 1.53 |
| 26 | 1.10 | Br 33% | 2.08 | 1.21 | 1.29 | 1.53 |
| 27 | 1.13 | Br 47% | 0.54 | 0.42 | 1.12 | 0.69 |
| 28 | 1.14 | Br 47% | −0.06 | −0.52 | −0.51 | −0.36 |
| 29 | 1.18 | Br 44% | −0.87 | −0.55 | −0.12 | −0.51 |
| 30 | 1.19 | Br 59% | −1.12 | 0.99 | 1.15 | 0.34 |
| 31 | 1.25 | Br 38% | −0.22 | 0.80 | 0.37 | 0.32 |
| 32 | 1.27 | Br 61% | 1.23 | −0.06 | 0.90 | 0.69 |
| 33 | 1.29 | Br 45% | 1.68 | 0.20 | 1.42 | 1.10 |
| 34 | 1.30 | Br 53% | 1.18 | 0.94 | 1.34 | 1.15 |
| 35 | 1.32 | Br 43% | 1.14 | 0.46 | 0.66 | 0.75 |
| 36 | 1.34 | Cs 50% | −0.06 | 1.82 | 1.07 | 0.94 |
| 37 | 1.36 | Br 54% | −0.61 | 1.55 | 1.13 | 0.69 |
| 38 | 1.39 | Br 48% | 0.98 | 1.35 | 1.78 | 1.37 |
| 39 | 1.41 | Br 67% | 0.78 | 1.46 | 2.04 | 1.43 |
| 40 | 1.42 | Cs 54% | 2.04 | 1.57 | 2.22 | 1.94 |
| 41 | 1.45 | Cs 59% | −0.47 | 0.47 | 2.05 | 0.68 |
| 42 | 1.46 | Br 62% | 0.47 | 1.57 | 1.27 | 1.10 |
| 43 | 1.49 | Br 51% | 2.00 | 1.43 | 0.89 | 1.44 |
| 44 | 1.51 | Br 63% | 1.65 | 1.41 | 1.42 | 1.49 |
| 45 | 1.52 | Br 62% | −0.34 | 1.52 | −0.31 | 0.29 |
| 46 | 1.58 | Br 66% | 2.73 | 1.63 | 3.34 | 2.57 |
| 47 | 1.59 | Br 60% | 3.17 | 2.20 | 2.32 | 2.56 |
| 48 | 1.62 | Br 74% | 1.41 | 1.70 | 1.54 | 1.55 |
| 49 | 1.64 | Br 62% | 1.86 | 2.48 | 2.31 | 2.21 |
| 50 | 1.67 | Br 68% | 1.11 | 1.58 | 0.68 | 1.12 |
| 51 | 1.70 | Br 70% | 1.40 | 1.90 | 2.37 | 1.89 |
| 52 | 1.73 | Br 71% | −0.99 | 0.72 | −0.20 | −0.15 |
| 53 | 1.80 | Br 65% | 1.93 | 1.59 | 2.56 | 2.03 |
| 54 | 1.80 | Br 69% | 1.00 | 2.98 | 1.74 | 1.90 |
| 55 | 1.84 | Br 65% | 2.12 | 2.13 | 2.13 | 2.12 |
| 56 | 1.85 | Br 74% | 0.30 | 2.22 | 1.56 | 1.36 |
| 57 | 1.87 | Br 78% | 1.71 | 1.90 | 2.35 | 1.99 |
| 58 | 1.90 | Br 76% | 1.55 | 1.91 | 2.51 | 1.99 |
| 59 | 1.92 | Br 78% | 1.61 | 1.54 | 0.95 | 1.37 |
| 60 | 1.98 | Br 67% | −0.59 | 1.66 | −0.15 | 0.31 |
| 61 | 2.00 | Br 73% | 3.15 | 1.45 | 2.83 | 2.48 |
| 62 | 2.02 | Br 79% | 0.70 | 1.52 | 0.82 | 1.01 |
| 63 | 2.06 | Br 77% | 1.54 | 1.93 | 1.70 | 1.72 |
| 64 | 2.06 | Br 64% | 1.93 | 2.07 | 1.41 | 1.80 |
| 65 | 2.08 | Br 64% | 2.44 | 3.00 | 1.85 | 2.43 |
| 66 | 2.10 | Br 65% | 2.45 | 2.84 | 2.04 | 2.44 |
| 67 | 2.15 | Br 62% | 1.13 | 2.84 | 2.24 | 2.07 |
| 68 | 2.19 | Br 66% | 1.65 | 1.71 | 1.74 | 1.70 |
| 69 | 2.22 | Br 67% | 1.80 | 2.04 | 2.30 | 2.04 |
| 70 | 2.22 | Br 56% | 1.65 | 0.95 | 1.03 | 1.21 |
| 71 | 2.25 | Br 66% | 1.75 | 2.46 | 1.48 | 1.90 |
| 72 | 2.29 | Br 63% | 0.85 | 2.65 | 1.75 | 1.75 |
| 73 | 2.31 | Br 66% | 0.87 | 2.80 | 1.57 | 1.75 |
| 74 | 2.35 | Br 75% | 1.52 | 2.03 | 1.43 | 1.66 |
| 75 | 2.36 | Br 68% | 1.42 | 1.43 | 1.40 | 1.42 |
| 76 | 2.39 | Br 72% | 1.57 | 2.61 | 2.08 | 2.08 |
| 77 | 2.41 | Br 72% | 1.10 | 3.89 | 1.81 | 2.27 |
| 78 | 2.43 | Br 81% | 1.32 | 2.18 | 1.84 | 1.78 |
| 79 | 2.44 | Br 75% | 1.32 | 1.76 | 1.23 | 1.44 |
| 80 | 2.49 | Br 71% | 2.04 | 5.01 | 3.33 | 3.46 |
| 81 | 2.52 | Br 67% | 1.45 | 1.54 | 1.74 | 1.58 |
| 82 | 2.57 | Br 83% | 0.16 | 1.00 | 0.30 | 0.49 |
| 83 | 2.58 | Br 84% | 1.59 | 1.78 | 1.31 | 1.56 |
| 84 | 2.67 | Br 81% | 0.54 | 1.18 | 0.94 | 0.88 |
| 85 | 2.70 | Br 87% | 0.58 | 1.54 | 1.07 | 1.07 |
| 86 | 2.71 | Br 66% | −1.77 | 0.56 | 1.36 | 0.05 |
| 87 | 2.80 | Br 66% | −0.68 | 1.04 | 1.57 | 0.64 |
| 88 | 2.89 | Br 87% | 4.38 | 1.33 | 2.51 | 2.74 |
| 89 | 3.03 | Br 73% | 1.47 | 2.50 | 0.78 | 1.58 |
| 90 | 3.14 | Pb 40% | 2.60 | 2.81 | 1.18 | 2.20 |
| 91 | 3.15 | Br 46% | 3.77 | 2.63 | 1.02 | 2.47 |
| 92 | 3.18 | Br 73% | 1.06 | 1.88 | 2.03 | 1.65 |
| 93 | 3.24 | Br 92% | 3.01 | 1.83 | 1.65 | 2.16 |
| 94 | 3.36 | Br 63% | 0.30 | 0.33 | 1.11 | 0.58 |
| 95 | 3.41 | Br 69% | −0.40 | 0.24 | 1.95 | 0.60 |
| 96 | 3.44 | Br 82% | 4.97 | 0.53 | 0.59 | 2.03 |
| 97 | 3.49 | Br 66% | 3.00 | 0.73 | 0.73 | 1.49 |
| 98 | 3.55 | Br 73% | 1.23 | 1.12 | 0.36 | 0.91 |
| 99 | 3.59 | Br 66% | 1.05 | 1.55 | 0.38 | 0.99 |
| 100 | 3.82 | Br 59% | 0.42 | 2.82 | 1.79 | 1.68 |
| 101 | 3.87 | Br 64% | −1.03 | 1.70 | 0.23 | 0.30 |
| 102 | 4.14 | Mn 83% | 8.25 | 0.03 | 0.46 | 2.91 |
| 103 | 4.24 | Br 71% | 1.49 | 0.65 | 0.76 | 0.97 |
| 104 | 4.43 | Br 58% | 2.86 | −0.33 | 0.53 | 1.02 |
| 105 | 4.50 | Br 75% | 1.46 | 1.45 | 2.75 | 1.89 |
| 106 | 4.54 | Mn 45% | 1.94 | −0.84 | −0.82 | 0.09 |
| 107 | 4.65 | Br 72% | 0.50 | 0.62 | 0.94 | 0.69 |
| 108 | 4.74 | Br 68% | 2.07 | 1.15 | 2.48 | 1.90 |
| 109 | 4.86 | Br 55% | 1.59 | 1.68 | 1.63 | 1.64 |
| 110 | 4.88 | Mn 50% | −0.48 | 4.42 | 1.01 | 1.65 |
| 111 | 4.90 | Sr 45% | 2.41 | 2.15 | 1.09 | 1.88 |
| 112 | 4.93 | Br 79% | 1.68 | 0.84 | 0.51 | 1.01 |
| 113 | 4.98 | Br 86% | 0.73 | 1.05 | 0.79 | 0.86 |
| 114 | 5.02 | Br 50% | 0.23 | 0.47 | −1.97 | −0.42 |
| 115 | 5.13 | Br 83% | −0.84 | 0.12 | −1.12 | −0.61 |
| 116 | 5.24 | Mn 62% | −5.65 | 1.08 | −4.82 | −3.13 |
| 117 | 5.35 | Br 61% | 0.73 | 0.88 | 3.69 | 1.77 |
| 118 | 5.41 | Br 73% | −3.65 | −0.93 | −2.46 | −2.35 |
| 119 | 5.57 | Br 57% | 0.92 | 1.30 | 2.85 | 1.69 |
| 120 | 5.76 | Br 62% | −7.70 | −3.07 | −3.91 | −4.89 |

Over the whole mesh, with the branches numbered by frequency at each wave vector:

| Branch | Range (THz) | Mean γ | Its standard deviation | Heat capacity at 300 K (k) | Mostly |
| --- | --- | --- | --- | --- | --- |
| 1 | 0.20i to 0.32 | −66.63 | 104.85 | 0.557 | Br 57% |
| 2 | 0.09 to 0.41 | −6.54 | 6.83 | 0.995 | Br 56% |
| 3 | 0.20 to 0.47 | −5.53 | 6.46 | 1.000 | Br 54% |
| 4 | 0.39 to 0.54 | −2.72 | 3.22 | 1.000 | Br 53% |
| 5 | 0.46 to 0.57 | −1.80 | 2.95 | 0.999 | Br 51% |
| 6 | 0.51 to 0.60 | −1.43 | 2.41 | 0.999 | Br 49% |
| 7 | 0.55 to 0.64 | −0.48 | 1.50 | 0.999 | Br 47% |
| 8 | 0.59 to 0.67 | 0.06 | 1.27 | 0.999 | Br 46% |
| 9 | 0.62 to 0.70 | −0.09 | 1.37 | 0.999 | Br 47% |
| 10 | 0.65 to 0.74 | 0.07 | 1.23 | 0.999 | Br 47% |
| 11 | 0.69 to 0.77 | 0.31 | 1.24 | 0.999 | Br 46% |
| 12 | 0.71 to 0.81 | 0.56 | 0.95 | 0.999 | Br 47% |
| 13 | 0.74 to 0.82 | 0.38 | 0.88 | 0.999 | Br 47% |
| 14 | 0.77 to 0.86 | 0.26 | 1.07 | 0.999 | Br 47% |
| 15 | 0.80 to 0.89 | 0.44 | 0.79 | 0.998 | Br 48% |
| 16 | 0.82 to 0.91 | 0.32 | 1.06 | 0.998 | Br 47% |
| 17 | 0.87 to 0.95 | 0.42 | 0.67 | 0.998 | Br 47% |
| 18 | 0.89 to 0.97 | 0.74 | 0.65 | 0.998 | Br 47% |
| 19 | 0.92 to 1.00 | 0.67 | 0.64 | 0.998 | Br 47% |
| 20 | 0.94 to 1.04 | 0.89 | 0.48 | 0.998 | Br 48% |
| 21 | 0.97 to 1.05 | 0.87 | 0.55 | 0.998 | Br 48% |
| 22 | 1.00 to 1.07 | 0.95 | 0.50 | 0.998 | Br 49% |
| 23 | 1.02 to 1.09 | 0.89 | 0.51 | 0.998 | Br 50% |
| 24 | 1.04 to 1.11 | 0.97 | 0.47 | 0.998 | Br 50% |
| 25 | 1.06 to 1.13 | 0.96 | 0.41 | 0.997 | Br 48% |
| 26 | 1.08 to 1.16 | 0.99 | 0.43 | 0.997 | Br 47% |
| 27 | 1.10 to 1.19 | 0.94 | 0.50 | 0.997 | Br 47% |
| 28 | 1.12 to 1.21 | 0.93 | 0.50 | 0.997 | Br 49% |
| 29 | 1.15 to 1.24 | 1.04 | 0.46 | 0.997 | Br 50% |
| 30 | 1.17 to 1.27 | 0.96 | 0.42 | 0.997 | Br 50% |
| 31 | 1.19 to 1.29 | 0.92 | 0.50 | 0.997 | Br 49% |
| 32 | 1.21 to 1.32 | 1.09 | 0.43 | 0.997 | Br 52% |
| 33 | 1.24 to 1.34 | 1.09 | 0.40 | 0.996 | Br 53% |
| 34 | 1.27 to 1.37 | 1.10 | 0.35 | 0.996 | Br 55% |
| 35 | 1.30 to 1.40 | 1.22 | 0.38 | 0.996 | Br 56% |
| 36 | 1.32 to 1.43 | 1.32 | 0.35 | 0.996 | Br 56% |
| 37 | 1.33 to 1.46 | 1.27 | 0.40 | 0.996 | Br 56% |
| 38 | 1.35 to 1.50 | 1.31 | 0.38 | 0.996 | Br 57% |
| 39 | 1.39 to 1.53 | 1.40 | 0.37 | 0.996 | Br 59% |
| 40 | 1.41 to 1.54 | 1.30 | 0.39 | 0.995 | Br 59% |
| 41 | 1.44 to 1.57 | 1.26 | 0.39 | 0.995 | Br 59% |
| 42 | 1.46 to 1.60 | 1.41 | 0.36 | 0.995 | Br 58% |
| 43 | 1.49 to 1.61 | 1.45 | 0.34 | 0.995 | Br 59% |
| 44 | 1.51 to 1.63 | 1.39 | 0.38 | 0.995 | Br 59% |
| 45 | 1.53 to 1.66 | 1.57 | 0.39 | 0.995 | Br 60% |
| 46 | 1.57 to 1.69 | 1.61 | 0.35 | 0.994 | Br 59% |
| 47 | 1.59 to 1.71 | 1.66 | 0.41 | 0.994 | Br 60% |
| 48 | 1.61 to 1.74 | 1.74 | 0.39 | 0.994 | Br 60% |
| 49 | 1.64 to 1.76 | 1.80 | 0.34 | 0.994 | Br 61% |
| 50 | 1.67 to 1.81 | 1.75 | 0.36 | 0.994 | Br 59% |
| 51 | 1.70 to 1.83 | 1.73 | 0.30 | 0.993 | Br 61% |
| 52 | 1.72 to 1.85 | 1.65 | 0.31 | 0.993 | Br 63% |
| 53 | 1.76 to 1.87 | 1.71 | 0.31 | 0.993 | Br 62% |
| 54 | 1.80 to 1.89 | 1.81 | 0.26 | 0.993 | Br 63% |
| 55 | 1.82 to 1.91 | 1.78 | 0.26 | 0.993 | Br 63% |
| 56 | 1.84 to 1.93 | 1.78 | 0.30 | 0.992 | Br 64% |
| 57 | 1.88 to 1.96 | 1.77 | 0.24 | 0.992 | Br 67% |
| 58 | 1.90 to 1.99 | 1.76 | 0.27 | 0.992 | Br 65% |
| 59 | 1.92 to 2.02 | 1.76 | 0.39 | 0.992 | Br 65% |
| 60 | 1.96 to 2.04 | 1.73 | 0.44 | 0.992 | Br 65% |
| 61 | 1.98 to 2.06 | 1.65 | 0.40 | 0.991 | Br 66% |
| 62 | 2.02 to 2.08 | 1.56 | 0.39 | 0.991 | Br 68% |
| 63 | 2.04 to 2.10 | 1.66 | 0.36 | 0.991 | Br 66% |
| 64 | 2.06 to 2.12 | 1.71 | 0.32 | 0.991 | Br 65% |
| 65 | 2.08 to 2.15 | 1.85 | 0.35 | 0.990 | Br 64% |
| 66 | 2.10 to 2.18 | 1.91 | 0.28 | 0.990 | Br 64% |
| 67 | 2.13 to 2.20 | 1.86 | 0.23 | 0.990 | Br 63% |
| 68 | 2.16 to 2.24 | 1.92 | 0.23 | 0.990 | Br 61% |
| 69 | 2.20 to 2.25 | 1.78 | 0.28 | 0.990 | Br 65% |
| 70 | 2.22 to 2.28 | 1.87 | 0.28 | 0.989 | Br 65% |
| 71 | 2.24 to 2.31 | 1.73 | 0.33 | 0.989 | Br 68% |
| 72 | 2.26 to 2.34 | 1.61 | 0.34 | 0.989 | Br 67% |
| 73 | 2.28 to 2.38 | 1.55 | 0.37 | 0.988 | Br 70% |
| 74 | 2.32 to 2.40 | 1.71 | 0.32 | 0.988 | Br 70% |
| 75 | 2.36 to 2.41 | 1.72 | 0.24 | 0.988 | Br 73% |
| 76 | 2.38 to 2.46 | 1.79 | 0.35 | 0.988 | Br 72% |
| 77 | 2.40 to 2.48 | 1.81 | 0.23 | 0.987 | Br 73% |
| 78 | 2.43 to 2.51 | 1.84 | 0.24 | 0.987 | Br 72% |
| 79 | 2.44 to 2.53 | 1.75 | 0.33 | 0.987 | Br 72% |
| 80 | 2.49 to 2.56 | 1.57 | 0.34 | 0.986 | Br 73% |
| 81 | 2.52 to 2.59 | 1.37 | 0.42 | 0.986 | Br 75% |
| 82 | 2.54 to 2.63 | 1.47 | 0.32 | 0.986 | Br 75% |
| 83 | 2.57 to 2.67 | 1.36 | 0.41 | 0.986 | Br 73% |
| 84 | 2.59 to 2.72 | 1.35 | 0.40 | 0.985 | Br 72% |
| 85 | 2.62 to 2.77 | 1.28 | 0.42 | 0.985 | Br 75% |
| 86 | 2.67 to 2.84 | 1.42 | 0.60 | 0.984 | Br 77% |
| 87 | 2.70 to 2.89 | 1.37 | 0.69 | 0.984 | Br 73% |
| 88 | 2.71 to 3.02 | 1.38 | 0.65 | 0.983 | Br 67% |
| 89 | 2.81 to 3.04 | 1.20 | 0.64 | 0.982 | Br 70% |
| 90 | 2.99 to 3.12 | 1.77 | 0.53 | 0.980 | Br 67% |
| 91 | 3.05 to 3.18 | 1.68 | 0.31 | 0.980 | Br 68% |
| 92 | 3.12 to 3.23 | 1.57 | 0.35 | 0.979 | Br 78% |
| 93 | 3.16 to 3.37 | 1.21 | 0.34 | 0.978 | Br 72% |
| 94 | 3.22 to 3.40 | 1.24 | 0.38 | 0.977 | Br 71% |
| 95 | 3.26 to 3.44 | 1.29 | 0.53 | 0.976 | Br 63% |
| 96 | 3.30 to 3.57 | 1.10 | 0.43 | 0.975 | Br 60% |
| 97 | 3.43 to 3.59 | 0.99 | 0.46 | 0.974 | Br 58% |
| 98 | 3.49 to 3.67 | 0.88 | 0.38 | 0.973 | Br 59% |
| 99 | 3.55 to 3.80 | 0.75 | 1.23 | 0.972 | Br 67% |
| 100 | 3.66 to 3.91 | 1.10 | 1.79 | 0.970 | Br 61% |
| 101 | 3.87 to 4.04 | 0.49 | 0.98 | 0.967 | Br 78% |
| 102 | 3.98 to 4.16 | 1.52 | 0.70 | 0.965 | Br 62% |
| 103 | 4.06 to 4.29 | 1.47 | 0.64 | 0.963 | Br 63% |
| 104 | 4.15 to 4.43 | 1.12 | 0.45 | 0.961 | Br 66% |
| 105 | 4.31 to 4.54 | 1.03 | 0.43 | 0.960 | Br 65% |
| 106 | 4.42 to 4.63 | 1.04 | 0.36 | 0.958 | Br 62% |
| 107 | 4.47 to 4.67 | 0.70 | 0.31 | 0.956 | Br 65% |
| 108 | 4.59 to 4.78 | 1.62 | 0.77 | 0.955 | Br 55% |
| 109 | 4.70 to 4.84 | 1.64 | 0.49 | 0.953 | Br 57% |
| 110 | 4.81 to 4.96 | 1.03 | 0.50 | 0.951 | Br 59% |
| 111 | 4.89 to 5.01 | 0.81 | 0.63 | 0.950 | Br 62% |
| 112 | 4.94 to 5.09 | −0.26 | 0.90 | 0.948 | Br 56% |
| 113 | 5.00 to 5.22 | −0.85 | 1.15 | 0.946 | Br 57% |
| 114 | 5.06 to 5.41 | 0.30 | 1.35 | 0.944 | Br 55% |
| 115 | 5.13 to 5.49 | 0.63 | 0.67 | 0.941 | Br 61% |
| 116 | 5.27 to 5.55 | 0.64 | 0.93 | 0.939 | Br 60% |
| 117 | 5.32 to 5.71 | 0.11 | 0.82 | 0.937 | Br 61% |
| 118 | 5.38 to 5.79 | −0.09 | 0.71 | 0.935 | Br 59% |
| 119 | 5.57 to 5.87 | −1.24 | 1.09 | 0.932 | Br 56% |
| 120 | 5.76 to 6.02 | −2.36 | 0.94 | 0.929 | Br 57% |

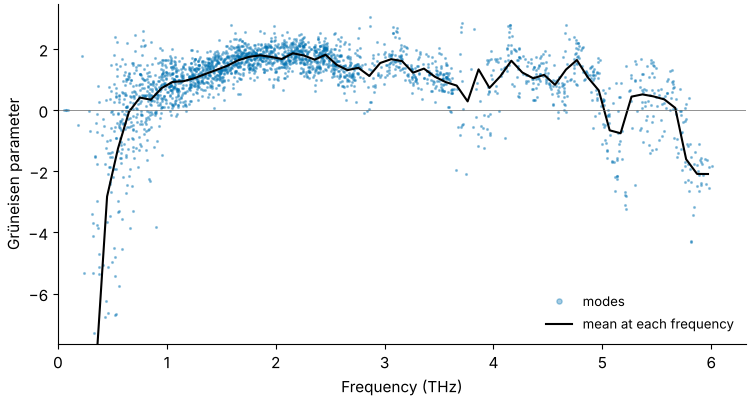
The volume Grüneisen parameters of 2,500 modes of S446 picked at random from the mesh, of which 26 lie outside the plot. A positive one softens as the crystal swells. Modes with a negative one hold 12.6% of the heat capacity at 300 K.

#### Expansion to first order

Warming at a fixed cell builds up a thermal pressure, positive in compression, whose slope with temperature is Σ c·γᵢ/V over the modes, where c is a mode's heat capacity. Letting the cell yield turns that into α = S·Σ c·γ/V. At 300 K, Cv = 2.9424 k per atom and V = 36.394 Å³ per atom, so Cv/V = 1.1163 MPa/K.

| Direction | γ, weighted by heat capacity | Thermal pressure's slope (MPa/K) | α (10⁻⁶/K) |
| --- | --- | --- | --- |
| xx | −0.084 | −0.094 | −20.57 |
| yy | 0.414 | 0.462 | 10.63 |
| zz | 0.767 | 0.856 | 34.99 |
| yz | 0.262 | 0.293 | 53.12 |
| xz | 0.254 | 0.284 | 48.10 |
| xy | −0.201 | −0.224 | −21.55 |

The first three add up to a volume coefficient of 25.0×10⁻⁶/K, and the shears are engineering strains. The tensor's principal values are −38.2, 8.1, 55.1×10⁻⁶/K. Zero-point motion alone swells the static cell by 0.34% in volume. The heat capacity at constant pressure adds T·V·α·C·α, which is 0.0560 k per atom at 300 K.

| T (K) | γ = αBV/Cv | α along a (10⁻⁶/K) | along b | along c | α volume | Volume over the static one (%) | Cp (J/(K mol of atoms)) |
| --- | --- | --- | --- | --- | --- | --- | --- |
| 30 | −0.419 | −30.09 | −6.20 | 38.50 | −13.14 | 0.262 | 11.407 |
| 40 | −0.061 | −27.27 | −2.33 | 42.31 | −2.43 | 0.254 | 14.515 |
| 50 | 0.108 | −25.21 | 0.53 | 44.83 | 4.98 | 0.256 | 16.795 |
| 75 | 0.269 | −22.58 | 4.89 | 48.21 | 14.97 | 0.283 | 20.260 |
| 100 | 0.320 | −21.58 | 7.13 | 49.74 | 19.35 | 0.326 | 22.027 |
| 125 | 0.342 | −21.15 | 8.38 | 50.53 | 21.56 | 0.378 | 23.019 |
| 150 | 0.353 | −20.93 | 9.14 | 50.99 | 22.82 | 0.433 | 23.626 |
| 200 | 0.364 | −20.73 | 9.95 | 51.47 | 24.11 | 0.551 | 24.311 |
| 250 | 0.368 | −20.64 | 10.35 | 51.69 | 24.71 | 0.673 | 24.686 |
| 300 | 0.371 | −20.60 | 10.57 | 51.82 | 25.05 | 0.798 | 24.930 |
| 350 | 0.372 | −20.57 | 10.70 | 51.90 | 25.25 | 0.923 | 25.111 |
| 400 | 0.373 | −20.56 | 10.79 | 51.95 | 25.38 | 1.050 | 25.256 |
| 450 | 0.374 | −20.55 | 10.86 | 51.98 | 25.47 | 1.177 | 25.380 |
| 500 | 0.374 | −20.54 | 10.90 | 52.01 | 25.54 | 1.305 | 25.492 |

Under 30 K the mesh is too coarse for the few modes that count. By 600 K the strain from warming has passed 1.7% in the mean or 3% in one direction, and a theory of first order gives no value.

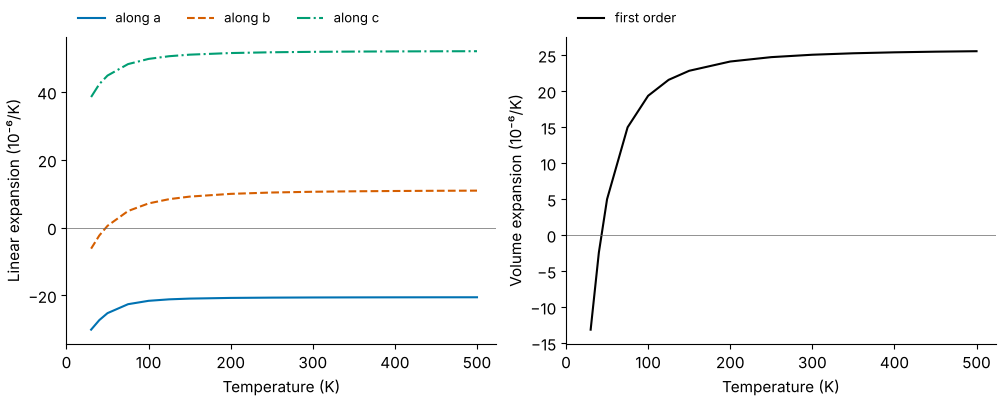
The coefficients of thermal expansion of S446, along the conventional cell's axes to first order (left) and of its volume (right). The first-order curves end before the strain from warming passes 1.7% in the mean or 3% in one direction.

#### The quasi-harmonic approximation over volume

At each of these volumes the cell's shape and the atoms were relaxed in the static potential, and the phonons were calculated again. Energies are in meV per atom, the static one being measured from the static minimum.

| Change (%) | Volume (Å³/atom) | Static energy | Static pressure (GPa) | Lowest mode (THz) | Mean (THz) | Phonons' free energy at 0 K | 300 K | 600 K | 900 K | In the fit |
| --- | --- | --- | --- | --- | --- | --- | --- | --- | --- | --- |
| −3.5 | 35.120 | 2.68 | 0.751 | 0.39i | 2.427 | 15.06 | −87.44 | −282.99 | −518.76 | no |
| −2.0 | 35.666 | 0.78 | 0.375 | 0.59i | 2.367 | 14.70 | −88.47 | −284.62 | −520.85 | no |
| −1.0 | 36.030 | 0.17 | 0.164 | 0.46i | 2.342 | 14.54 | −89.39 | −286.55 | −523.82 | no |
| 0.0 | 36.394 | 0.00 | 0.000 | 0.21i | 2.321 | 14.40 | −91.11 | −290.27 | −529.67 | no |
| 1.0 | 36.758 | 0.20 | −0.176 | 0.08 | 2.300 | 14.27 | −92.31 | −293.02 | −534.11 | no |
| 2.0 | 37.122 | 0.80 | −0.352 | 0.08 | 2.272 | 14.10 | −93.21 | −294.80 | −536.77 | no |
| 3.5 | 37.668 | 2.42 | −0.596 | 0.07 | 2.230 | 13.83 | −94.79 | −297.94 | −541.48 | no |
| 5.0 | 38.214 | 4.84 | −0.818 | 0.07 | 2.185 | 13.56 | −96.70 | −301.72 | −547.14 | no |
| 7.0 | 38.942 | 9.15 | −1.073 | 0.07 | 2.131 | 13.22 | −99.05 | −306.40 | −554.14 | no |
| 9.5 | 39.851 | 15.98 | −1.314 | 0.26i | 2.078 | 12.89 | −101.18 | −310.46 | −560.08 | no |

Modes that are imaginary or under 0.1 THz are left out of the sums, and take their entropy with them. So the fit uses the longest run of volumes round the static one in which a real lowest mode keeps a third of its frequency, the share that is left out changes by under 0.05%, the cell relaxed, and the results lie on smooth curves.

Fewer than five volumes remain, or the least free energy lies outside them even at 0 K, so this route gives no value.

#### Error bars

The first-order calculation was repeated with a supercell of 640 atoms, a mesh of 6×6×6 and strains of ±1.0%. Its lowest mode is 0.18i THz. At 300 K the two runs give the following.

| Run | α along a (10⁻⁶/K) | along b | along c | α volume | γ = αBV/Cv | Static B (GPa) | Cp (J/(K mol of atoms)) | Entropy (J/(K mol of atoms)) |
| --- | --- | --- | --- | --- | --- | --- | --- | --- |
| Main | −20.60 | 10.57 | 51.82 | 25.05 | 0.37 | 16.53 | 24.93 | 54.52 |
| Repeated | 28.28 | −8.52 | 44.47 | 51.03 | 0.78 | 16.98 | 25.51 | 54.55 |

| Value | Source | Arithmetic | Change |
| --- | --- | --- | --- |
| Volume expansion, first order (10⁻⁶/K) | supercell, mesh and strain | 51.03 − 25.05 | 25.98 |
| Grüneisen parameter, αBV/Cv | supercell, mesh and strain | 0.78 − 0.37 | 0.41 |
| Cp (J/(K mol of atoms)) | supercell, mesh and strain | 25.51 − 24.93 | 0.58 |
| Cp (J/(K mol of atoms)) | the expansion's bar | 2 × 25.98/101.42 × 0.47, which is Cp − Cv; 101.42 is the sum of the principal expansions without their signs | 0.24 |
| Vibrational entropy (J/(K mol of atoms)) | supercell, mesh and strain | 54.55 − 54.52 | 0.03 |
| Static bulk modulus (GPa) | supercell, mesh and strain | 16.98 − 16.53 | 0.45 |

A value's bar is the root of the sum of the squares of its changes, and at least one in the last place that is printed.

### The polymorph's values

| At 300 K | Value | Error bar | The bar covers |
| --- | --- | --- | --- |
| Volume expansion, first order (10⁻⁶/K) | 25.0 | ±26.0 | supercell, mesh and strain |
| Grüneisen parameter, αBV/Cv | 0.37 | ±0.41 | supercell, mesh and strain |
| Cp (J/(K mol of atoms)) | 24.93 | ±0.63 | supercell, mesh and strain; the expansion's bar |
| Vibrational entropy (J/(K mol of atoms)) | 54.52 | ±0.03 | supercell, mesh and strain |
| Static bulk modulus (GPa) | 16.5 | ±0.5 | supercell, mesh and strain |
| Cp (J/(g K)) | 0.244 | ±0.006 | supercell, mesh and strain; the expansion's bar |
| Debye temperature of the hot limit, from the mean square frequency (K) | 169 | not calculated | nothing |

The linear expansion of S446 at 300 K, to first order and in 10⁻⁶/K, is:

| Run | Along a | Along b | Along c | Least principal value | Middle | Greatest |
| --- | --- | --- | --- | --- | --- | --- |
| Main | −20.6 | 10.6 | 51.8 | −38.2 | 8.1 | 55.1 |
| Repeated with other settings | 28.3 | −8.5 | 44.5 | −59.8 | 46.0 | 64.8 |

As a test, six supercells were drawn from the harmonic phonons' own distribution of displacements, with zero-point motion. This is the rms force that the harmonic constants miss in them, as a share of the whole, at the first of 100, 300 and 600 K where it passes 40%. The test's supercell is smaller than the phonons', and has harmonic constants of its own. A large share need not shift an element's mean frequency much.

| T (K) | All atoms of S446 | Mn | Br | Sr | Cs | Hg | Pb |
| --- | --- | --- | --- | --- | --- | --- | --- |
| 100 | 31% | 30% | 31% | 25% | 42% | 35% | 28% |
| 300 | 50% | 55% | 48% | 34% | 60% | 56% | 49% |

No bar covers anharmonicity beyond the quasi-harmonic level or the functional's error. The two runs' linear values differ by over half of their range, so the anisotropy isn't resolved. For S446 the route over volume gave too little to compare with, so the expansion's bar lacks the two theories' difference, which may be its largest part. For these phonons DFT's structure of S446 was relaxed afresh in the learned potential, which changed it by −1.0% in volume and up to 0.31 Å in an atom's place. The phonons are those of the result, which can differ from the search's structure too. With the force constants interpolated between the supercell's own wave vectors, S446 has imaginary modes down to 0.21i THz, which are left out of any sum that meets them. At q = (7/17, −7/17, 4/17) in the conventional cell's reciprocal axes, interpolation gives 0.21i THz, and a supercell that holds that wave vector gives 0.21i THz. So the potential has a weak instability there, and values that hang on the lowest modes are unsure. The potential has no spins, so magnetic order, its heat capacity and its coupling to the lattice are left out. In S446 50% of the rms force at 300 K isn't harmonic, so its values at that temperature and above are rough. For Cs in S446 42% of the rms force isn't harmonic at 100 K, so that element's motion is rough from there. No separate long-range electric term is added to the phonons, so the splitting of longitudinal from transverse optical modes is missing at Γ and rough near it. Values above room temperature assume that the phase survives.



## Inelastic neutron scattering of polymorph S446

The phonons here are calculated in the learned interatomic potential that was used for the structure search.

A neutron that creates a phonon loses that phonon's energy, so the scattering at each momentum transfer Q maps the spectrum. For one mode of angular frequency ω and eigenvector e, the strength is |Σ b·exp(−Q·U·Q/2)·(Q·e)/√m|²·(n + 1)·ħ/(2ω). Σ runs over the primitive cell's N atoms, b is the natural element's coherent scattering length in pymatgen's table, U the atom's mean square displacement, m its mass and n the mode's occupation. The dynamical matrix is taken at Q with the atoms' positions in its phases, so e already holds the phase factor through which the atoms interfere. S(Q, E) is the sum of the strengths in an energy bin, averaged over the directions of Q, and divided by N and by the bin's width. Modes under 0.1 THz are left out.

### Polymorph S446

The phonons are the learned potential's, from a supercell of 1360 atoms. In each of 40 shells of Q, 0.25 1/Å thick, 100 vectors were drawn at random. The table gives S(Q, E) in thousandths of fm² per meV and atom, averaged over ranges of Q in 1/Å. Empty rows are skipped. Below the optical modes the scattering comes from few of the vectors, and is the least sure. Warming fills the low modes, but its thermal factor also weakens every one-phonon line, so the warm spectrum can lie under the cold one at high energies.

| Energy (meV) | 20 K, Q 0 to 2 | 20 K, Q 2 to 4 | 20 K, Q 4 to 6 | 20 K, Q 6 to 8 | 20 K, Q 8 to 10 | 300 K, Q 2 to 10 |
| --- | --- | --- | --- | --- | --- | --- |
| 0.0 to 0.6 | 20.3 | 147.8 | 363.7 | 667.2 | 715.4 | 915.0 |
| 0.6 to 1.3 | 24.0 | 237.0 | 429.1 | 631.0 | 1071.1 | 1127.2 |
| 1.3 to 1.9 | 32.2 | 254.8 | 600.6 | 1065.3 | 1462.7 | 1216.1 |
| 1.9 to 2.6 | 32.3 | 257.2 | 612.9 | 1057.0 | 1476.1 | 1102.2 |
| 2.6 to 3.2 | 27.2 | 224.7 | 535.2 | 923.2 | 1267.9 | 859.7 |
| 3.2 to 3.9 | 24.0 | 183.3 | 454.9 | 743.8 | 1088.7 | 635.7 |
| 3.9 to 4.5 | 22.3 | 173.7 | 420.8 | 724.4 | 1016.9 | 561.7 |
| 4.5 to 5.2 | 19.0 | 153.7 | 369.5 | 625.6 | 880.9 | 455.3 |
| 5.2 to 5.8 | 17.0 | 121.0 | 317.7 | 529.1 | 749.7 | 353.9 |
| 5.8 to 6.5 | 15.9 | 116.5 | 285.9 | 502.6 | 695.9 | 307.1 |
| 6.5 to 7.1 | 14.8 | 103.6 | 252.5 | 459.0 | 617.3 | 260.6 |
| 7.1 to 7.8 | 12.7 | 89.3 | 240.3 | 394.6 | 556.3 | 223.1 |
| 7.8 to 8.4 | 12.3 | 84.2 | 212.5 | 368.1 | 518.3 | 187.7 |
| 8.4 to 9.1 | 11.9 | 80.8 | 207.9 | 354.4 | 500.9 | 168.2 |
| 9.1 to 9.7 | 10.4 | 68.7 | 177.8 | 299.6 | 420.2 | 135.7 |
| 9.7 to 10.4 | 10.4 | 68.3 | 174.7 | 302.1 | 420.5 | 128.5 |
| 10.4 to 11.0 | 8.8 | 57.8 | 141.5 | 246.4 | 346.2 | 107.2 |
| 11.0 to 11.6 | 5.7 | 34.7 | 94.9 | 164.6 | 225.0 | 72.0 |
| 11.6 to 12.3 | 3.2 | 17.5 | 45.8 | 81.6 | 118.5 | 40.2 |
| 12.3 to 12.9 | 3.8 | 20.9 | 51.9 | 95.6 | 139.4 | 46.4 |
| 12.9 to 13.6 | 4.5 | 25.6 | 65.1 | 119.6 | 168.1 | 54.8 |
| 13.6 to 14.2 | 3.4 | 19.5 | 50.7 | 82.8 | 121.7 | 40.7 |
| 14.2 to 14.9 | 3.6 | 20.1 | 52.1 | 86.3 | 135.1 | 42.1 |
| 14.9 to 15.5 | 2.4 | 11.6 | 27.5 | 50.6 | 75.0 | 22.9 |
| 15.5 to 16.2 | 1.5 | 7.1 | 17.9 | 30.3 | 44.3 | 13.2 |
| 16.2 to 16.8 | 1.7 | 9.7 | 23.2 | 43.2 | 63.2 | 15.8 |
| 16.8 to 17.5 | 1.6 | 9.8 | 27.7 | 44.1 | 68.9 | 18.9 |
| 17.5 to 18.1 | 1.5 | 9.4 | 25.4 | 41.5 | 59.0 | 16.4 |
| 18.1 to 18.8 | 1.8 | 11.9 | 28.9 | 50.7 | 78.3 | 20.1 |
| 18.8 to 19.4 | 1.7 | 10.6 | 26.4 | 47.2 | 68.7 | 18.2 |
| 19.4 to 20.1 | 1.3 | 8.9 | 22.2 | 38.6 | 54.0 | 15.0 |
| 20.1 to 20.7 | 2.1 | 13.5 | 33.4 | 59.2 | 82.2 | 21.4 |
| 20.7 to 21.4 | 1.6 | 9.9 | 26.1 | 44.7 | 65.4 | 16.0 |
| 21.4 to 22.0 | 1.0 | 6.4 | 16.4 | 26.0 | 38.5 | 9.8 |
| 22.0 to 22.7 | 1.6 | 10.0 | 24.9 | 46.8 | 65.4 | 16.1 |
| 22.7 to 23.3 | 1.4 | 8.5 | 20.9 | 35.7 | 49.8 | 12.3 |
| 23.3 to 23.9 | 1.2 | 7.4 | 15.9 | 31.2 | 40.7 | 9.5 |
| 23.9 to 24.6 | 1.2 | 6.9 | 16.2 | 29.7 | 40.8 | 8.5 |
| 24.6 to 25.2 | 0.2 | 0.7 | 1.8 | 3.0 | 3.6 | 0.8 |

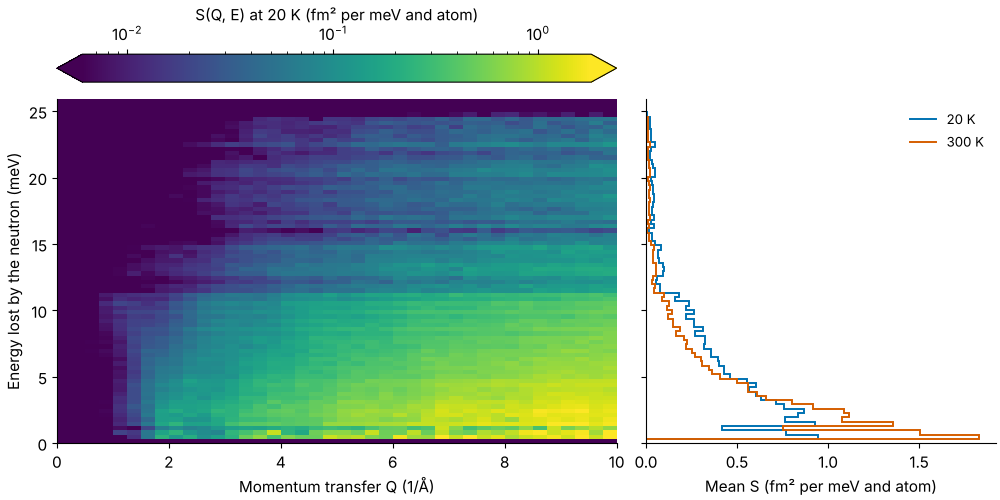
The coherent one-phonon scattering by a powder of S446 at 20 K (left, on a logarithmic scale), and its mean over Q from 2 to 10 1/Å at two temperatures (right). The speckle comes from sampling 100 vectors in each shell of Q.

These are the peaks of the mean spectrum at 20 K. A peak is a bin, 0.32 meV wide, that stands over three combined standard errors above the dip between it and any higher one. The search starts after the first bin that lies wholly above 0.1 THz, and at most the ten highest are listed.

| Energy (meV) | THz | S (fm² per meV and atom) | Standard error of S over ten batches of directions |
| --- | --- | --- | --- |
| 1.5 | 0.35 | 0.9294 | ±0.0260 |
| 2.4 | 0.59 | 0.8653 | ±0.0167 |
| 4.4 | 1.06 | 0.6047 | ±0.0056 |
| 8.6 | 2.07 | 0.3111 | ±0.0046 |
| 9.9 | 2.39 | 0.2639 | ±0.0030 |
| 10.5 | 2.54 | 0.2344 | ±0.0028 |
| 11.2 | 2.70 | 0.1812 | ±0.0025 |
| 13.1 | 3.17 | 0.0973 | ±0.0021 |
| 14.7 | 3.56 | 0.0801 | ±0.0017 |
| 22.5 | 5.44 | 0.0481 | ±0.0011 |

### Limits

As a test, six supercells were drawn from the harmonic phonons' own distribution of displacements, with zero-point motion. This is the rms force that the harmonic constants miss in them, as a share of the whole, at the first of 100, 300 and 600 K where it passes 40%. The test's supercell is smaller than the phonons', and has harmonic constants of its own. A large share need not shift an element's mean frequency much.

| T (K) | All atoms of S446 | Mn | Br | Sr | Cs | Hg | Pb |
| --- | --- | --- | --- | --- | --- | --- | --- |
| 100 | 31% | 30% | 31% | 25% | 42% | 35% | 28% |
| 300 | 50% | 55% | 48% | 34% | 60% | 56% | 49% |

The bars cover the sampling alone. Incoherent scattering, absorption, scattering by several phonons and the modes' widths are left out, as is which Q and E an instrument can reach. For these phonons DFT's structure of S446 was relaxed afresh in the learned potential, which changed it by −1.0% in volume and up to 0.31 Å in an atom's place. The phonons are those of the result, which can differ from the search's structure too. With the force constants interpolated between the supercell's own wave vectors, S446 has imaginary modes down to 0.21i THz, which are left out of any sum that meets them. At q = (7/17, −7/17, 4/17) in the conventional cell's reciprocal axes, interpolation gives 0.21i THz, and a supercell that holds that wave vector gives 0.21i THz. So the potential has a weak instability there, and values that hang on the lowest modes are unsure. In S446 50% of the rms force at 300 K isn't harmonic, so its values at that temperature and above are rough. For Cs in S446 42% of the rms force isn't harmonic at 100 K, so that element's motion is rough from there. No separate long-range electric term is added to the phonons, so the splitting of longitudinal from transverse optical modes is missing at Γ and rough near it. Neutrons are strongly absorbed by natural Hg, and that absorption is left out. The potential has no spins, and magnetic scattering is left out.

## Powder patterns and thermal motion of polymorph S446

DFT here is VASP in r²SCAN+rVV10.

The phonons here are calculated in the learned interatomic potential that was used for the structure search.

A powder pattern is how a laboratory would recognise the phase. The lines' places follow from the cell by Bragg's law, λ = 2d sin θ, and their strengths from the structure factor F = Σ f·exp(−2π² g·U·g)·exp(2πi g·r), summed over the atoms. Here g is the reciprocal vector of length 1/d, r an atom's place, U its tensor of mean square displacements, and f its scattering strength. For X-rays f starts at the atomic number and falls with sin θ/λ, and for neutrons it's a fixed length, which doesn't grow with the atomic number. Both come from standard tables for neutral, natural atoms. The wavelength is set to λ = 1.5406 Å (copper Kα₁) throughout.

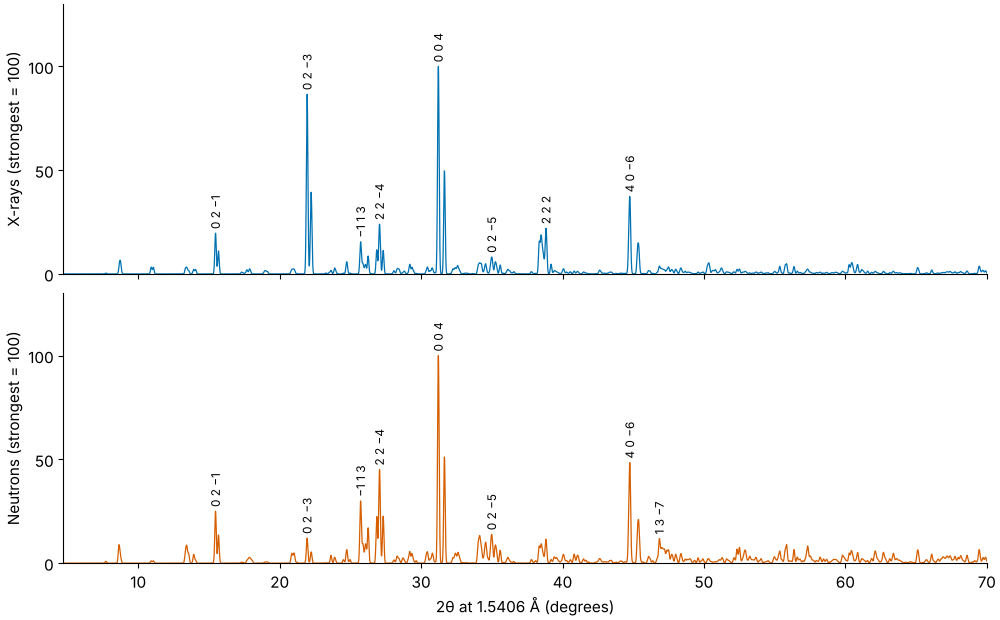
The calculated powder pattern of S446, for X-rays (top) and neutrons (bottom). Lines are given a full width of 0.12°, and some strong peaks are labelled, in the conventional cell of S446, by the reflection that adds the most at their top.

### Polymorph S446

DFT's static cell, in P1, has a = 11.369, b = 11.405 and c = 13.808 Å, with α = 113.5°, β = 113.9° and γ = 90.4°. The thermal strain comes from the learned potential's phonons in twelve strained cells. To first order it is the elastic compliance times Σ E·γ/V, where E is a mode's energy with its zero-point part, γ its Grüneisen tensor and V the volume. At 300 K that gives −0.61%, 0.35% and 1.57% along a, b and c. The cell then has a = 11.301, b = 11.445 and c = 14.025 Å, with α = 113.8°, β = 114.0° and γ = 90.8°, which is 0.8% larger in volume. The fractional coordinates are left as DFT's.

#### Thermal motion

An atom of mass m has U = Σ E·e·e*/(m·ω²), averaged over the mesh's wave vectors and summed over the branches, where E is a mode's energy with its zero-point part and e the atom's part of its eigenvector. These come from the learned potential's harmonic phonons, on a mesh of 8×8×6. A finite mesh misses a little of the longest waves' motion. At 300 K the distinct sites have the following, in Å², with B = 8π²U for the mean.

| Element and Wyckoff letter | x | y | z | Least U | Middle | Greatest | Mean U | B |
| --- | --- | --- | --- | --- | --- | --- | --- | --- |
| Mn a | 0.7486 | 0.7541 | 0.2484 | 0.0216 | 0.0224 | 0.0885 | 0.0442 | 3.49 |
| Mn a | 0.9973 | 0.4979 | 0.7483 | 0.0203 | 0.0211 | 0.0216 | 0.0210 | 1.66 |
| Br a | 0.9757 | 0.7070 | 0.2360 | 0.0228 | 0.0499 | 0.0652 | 0.0460 | 3.63 |
| Br a | 0.3212 | 0.5210 | 0.2940 | 0.0194 | 0.0602 | 0.1019 | 0.0605 | 4.78 |
| Br a | 0.5055 | 0.2797 | 0.8141 | 0.0205 | 0.0616 | 0.1581 | 0.0801 | 6.32 |
| Br a | 0.7406 | 0.9971 | 0.7094 | 0.0243 | 0.0627 | 0.0758 | 0.0543 | 4.29 |
| Br a | 0.4906 | 0.7205 | 0.6930 | 0.0211 | 0.0566 | 0.1176 | 0.0651 | 5.14 |
| Br a | 0.1806 | 0.9785 | 0.2094 | 0.0189 | 0.0544 | 0.1081 | 0.0605 | 4.77 |
| Br a | 0.0273 | 0.3312 | 0.2943 | 0.0182 | 0.0499 | 0.1921 | 0.0867 | 6.85 |
| Br a | 0.2529 | 0.9970 | 0.7817 | 0.0261 | 0.0565 | 0.1113 | 0.0646 | 5.10 |
| Br a | 0.6150 | 0.6642 | 0.0160 | 0.0272 | 0.0680 | 0.2144 | 0.1032 | 8.15 |
| Br a | 0.3435 | 0.9278 | 0.4994 | 0.0210 | 0.0569 | 0.1897 | 0.0892 | 7.04 |
| Br a | 0.1191 | 0.5969 | 0.9829 | 0.0206 | 0.0452 | 0.0488 | 0.0382 | 3.02 |
| Br a | 0.8960 | 0.8707 | 0.4970 | 0.0339 | 0.0421 | 0.1027 | 0.0596 | 4.70 |
| Br a | 0.4821 | 0.1866 | 0.2051 | 0.0189 | 0.0498 | 0.1011 | 0.0566 | 4.47 |
| Br a | 0.7952 | 0.9962 | 0.2689 | 0.0207 | 0.0463 | 0.0541 | 0.0403 | 3.19 |
| Br a | 0.9923 | 0.7403 | 0.7579 | 0.0247 | 0.0378 | 0.0535 | 0.0387 | 3.05 |
| Br a | 0.2281 | 0.5090 | 0.7373 | 0.0194 | 0.0458 | 0.0710 | 0.0454 | 3.58 |
| Br a | 0.0085 | 0.2571 | 0.7395 | 0.0258 | 0.0443 | 0.0561 | 0.0421 | 3.32 |
| Br a | 0.7088 | 0.5119 | 0.2352 | 0.0228 | 0.0458 | 0.0824 | 0.0503 | 3.97 |
| Br a | 0.5245 | 0.7913 | 0.2695 | 0.0246 | 0.0412 | 0.0486 | 0.0381 | 3.01 |
| Br a | 0.7654 | 0.4829 | 0.7570 | 0.0187 | 0.0422 | 0.0703 | 0.0437 | 3.45 |
| Br a | 0.0819 | 0.1304 | 0.9836 | 0.0231 | 0.0631 | 0.0709 | 0.0524 | 4.13 |
| Br a | 0.8677 | 0.3949 | 0.5142 | 0.0177 | 0.0480 | 0.0726 | 0.0461 | 3.64 |
| Br a | 0.6923 | 0.0942 | 0.0017 | 0.0180 | 0.0505 | 0.1203 | 0.0629 | 4.97 |
| Br a | 0.3989 | 0.3092 | 0.5010 | 0.0223 | 0.0569 | 0.0970 | 0.0587 | 4.64 |
| Sr a | 0.5020 | 0.0006 | 0.7529 | 0.0207 | 0.0290 | 0.0318 | 0.0272 | 2.15 |
| Sr a | 0.7563 | 0.2538 | 0.2511 | 0.0184 | 0.0212 | 0.0277 | 0.0224 | 1.77 |
| Cs a | 0.8618 | 0.8297 | 0.9782 | 0.0385 | 0.0523 | 0.1004 | 0.0637 | 5.03 |
| Cs a | 0.1201 | 0.1499 | 0.5099 | 0.0445 | 0.0534 | 0.0721 | 0.0567 | 4.48 |
| Cs a | 0.8699 | 0.3724 | 0.9951 | 0.0482 | 0.0676 | 0.1016 | 0.0725 | 5.72 |
| Cs a | 0.1258 | 0.6562 | 0.5199 | 0.0398 | 0.0615 | 0.0854 | 0.0622 | 4.91 |
| Cs a | 0.3505 | 0.3749 | 0.0066 | 0.0429 | 0.0489 | 0.1224 | 0.0714 | 5.64 |
| Cs a | 0.6617 | 0.6451 | 0.5066 | 0.0396 | 0.0410 | 0.0747 | 0.0518 | 4.09 |
| Cs a | 0.3425 | 0.8487 | 0.9940 | 0.0369 | 0.0511 | 0.0739 | 0.0540 | 4.26 |
| Cs a | 0.6595 | 0.1267 | 0.4960 | 0.0381 | 0.0492 | 0.0580 | 0.0485 | 3.83 |
| Hg a | 0.9957 | 0.0003 | 0.7430 | 0.0267 | 0.0385 | 0.0548 | 0.0400 | 3.16 |
| Pb a | 0.2497 | 0.2476 | 0.2490 | 0.0215 | 0.0232 | 0.0316 | 0.0254 | 2.00 |
| Pb a | 0.2461 | 0.7503 | 0.2512 | 0.0215 | 0.0237 | 0.0338 | 0.0263 | 2.08 |
| Pb a | 0.4993 | 0.4967 | 0.7517 | 0.0194 | 0.0246 | 0.0342 | 0.0261 | 2.06 |

| T (K) | Mean U of Mn | Mean U of Br | Mean U of Sr | Mean U of Cs | Mean U of Hg | Mean U of Pb |
| --- | --- | --- | --- | --- | --- | --- |
| 0 | 0.0030 | 0.0039 | 0.0022 | 0.0035 | 0.0022 | 0.0017 |
| 100 | 0.0115 | 0.0196 | 0.0087 | 0.0203 | 0.0135 | 0.0088 |
| 200 | 0.0219 | 0.0386 | 0.0167 | 0.0401 | 0.0267 | 0.0173 |
| 300 | 0.0326 | 0.0576 | 0.0248 | 0.0601 | 0.0400 | 0.0259 |
| 400 | 0.0433 | 0.0767 | 0.0330 | 0.0801 | 0.0533 | 0.0345 |
| 600 | 0.0648 | 0.1150 | 0.0494 | 0.1200 | 0.0799 | 0.0518 |
| 900 | 0.0971 | 0.1725 | 0.0740 | 0.1800 | 0.1198 | 0.0776 |

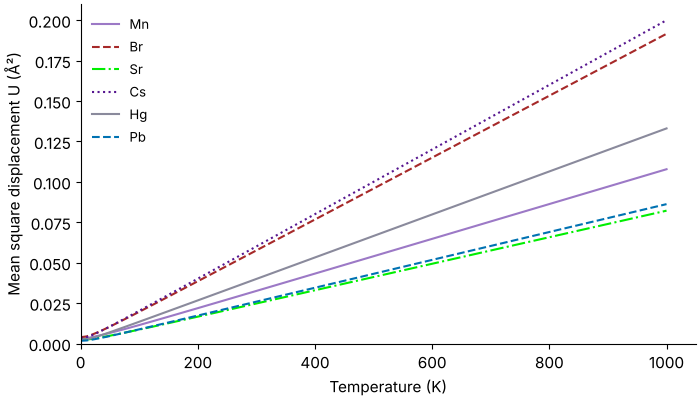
The harmonic mean square displacement along one direction in S446, averaged over directions and over each element's atoms. What remains at 0 K is zero-point motion.

#### The strongest X-ray line, worked through

For 0 0 4, d = 2.8642 Å, so 2θ = 31.20° and sin θ/λ = 0.1746 per Å. Each element's sum is over its atoms in the calculated cell of 40, and holds their phases and thermal factors.

| Element | f (electrons) | Sum, real part | Imaginary part |
| --- | --- | --- | --- |
| Mn | 19.88 | 1.764 | −0.073 |
| Br | 28.91 | 16.300 | −0.330 |
| Sr | 31.09 | 1.884 | 0.094 |
| Cs | 45.62 | 6.697 | 0.140 |
| Hg | 70.17 | 0.909 | −0.161 |
| Pb | 71.58 | 2.800 | 0.044 |

Adding f times each sum gives |F| = 1134.7 electrons. The line's strength is |F|² times the number of equivalent reflections, 2, times the Lorentz and polarisation factor (1 + cos²2θ)/(sin²θ·cos θ) = 24.9. Neutrons have the same form without the factor 1 + cos²2θ.

#### Lines

From 2θ = 3.1° to 70°, 423 distinct reflections reach 1% of the strongest for X-rays or for neutrons. These are the 150 strongest. Reflections that overlap are listed apart.

| h k l | d (Å) | 2θ (°) | Equivalents | X-ray F (electrons) | X-ray strength (strongest = 100) | Neutron F (fm) | Neutron strength (strongest = 100) |
| --- | --- | --- | --- | --- | --- | --- | --- |
| 0 1 −1 | 10.2459 | 8.62 | 2 | 22.9 | 0.6 | 12.6 | 5.4 |
| 0 1 0 | 10.2306 | 8.64 | 2 | 13.3 | 0.2 | 14.8 | 7.3 |
| 1 0 −1 | 10.1783 | 8.68 | 2 | 86.3 | 8.1 | 12.5 | 5.2 |
| 1 0 0 | 10.0897 | 8.76 | 2 | 86.4 | 7.9 | 11.3 | 4.1 |
| 1 −1 0 | 8.0960 | 10.92 | 2 | 94.2 | 6.0 | 9.8 | 2.0 |
| 1 1 −1 | 7.9858 | 11.07 | 2 | 94.3 | 5.9 | 9.9 | 2.0 |
| −1 1 1 | 6.6323 | 13.34 | 2 | 99.3 | 4.5 | 26.2 | 9.7 |
| 1 −1 1 | 6.5914 | 13.42 | 2 | 67.9 | 2.1 | 21.7 | 6.6 |
| 1 1 −2 | 6.5794 | 13.45 | 2 | 82.5 | 3.0 | 23.4 | 7.7 |
| 1 1 0 | 6.5235 | 13.56 | 2 | 80.8 | 2.9 | 24.3 | 8.1 |
| 1 0 −2 | 6.3603 | 13.91 | 2 | 95.0 | 3.8 | 13.5 | 2.4 |
| 0 1 −2 | 6.3584 | 13.92 | 2 | 11.0 | 0.1 | 15.6 | 3.2 |
| 1 0 1 | 6.2956 | 14.06 | 2 | 96.9 | 3.8 | 13.9 | 2.5 |
| 0 0 2 | 5.7284 | 15.46 | 2 | 230.4 | 17.8 | 47.0 | 23.4 |
| 0 2 −1 | 5.7221 | 15.47 | 2 | 238.3 | 19.1 | 47.5 | 23.9 |
| 2 0 −1 | 5.6494 | 15.67 | 2 | 250.5 | 20.5 | 49.5 | 25.2 |
| 0 1 −3 | 4.2570 | 20.85 | 2 | 61.3 | 0.7 | 27.4 | 4.4 |
| 0 2 −3 | 4.0521 | 21.92 | 2 | 546.0 | 48.9 | 40.2 | 8.6 |
| 2 −2 0 | 4.0480 | 21.94 | 2 | 481.9 | 38.0 | 26.8 | 3.8 |
| 2 0 −3 | 4.0447 | 21.96 | 2 | 506.5 | 41.9 | 33.1 | 5.8 |
| 0 2 1 | 4.0446 | 21.96 | 2 | 505.1 | 41.6 | 32.7 | 5.7 |
| 2 0 1 | 4.0004 | 22.20 | 2 | 492.0 | 38.6 | 29.8 | 4.6 |
| 2 2 −2 | 3.9929 | 22.25 | 2 | 507.1 | 40.8 | 34.8 | 6.3 |
| 0 3 −1 | 3.7618 | 23.63 | 2 | 125.6 | 2.2 | 35.9 | 6.0 |
| 3 0 −2 | 3.7230 | 23.88 | 2 | 186.4 | 4.8 | 33.1 | 5.0 |
| 1 −3 1 | 3.6294 | 24.51 | 2 | 74.3 | 0.7 | 27.0 | 3.1 |
| 1 3 −2 | 3.5994 | 24.71 | 2 | 210.6 | 5.7 | 38.6 | 6.3 |
| −3 1 1 | 3.5922 | 24.77 | 2 | 229.0 | 6.7 | 41.8 | 7.4 |
| 3 1 −2 | 3.5630 | 24.97 | 2 | 79.0 | 0.8 | 27.7 | 3.2 |
| −1 1 3 | 3.4627 | 25.71 | 2 | 369.6 | 16.0 | 89.5 | 31.5 |
| 1 −3 2 | 3.4582 | 25.74 | 2 | 334.7 | 13.1 | 78.6 | 24.2 |
| 1 −1 3 | 3.4452 | 25.84 | 2 | 179.2 | 3.7 | 35.5 | 4.9 |
| 1 3 −3 | 3.4391 | 25.89 | 2 | 192.2 | 4.3 | 50.6 | 9.9 |
| 1 1 2 | 3.4331 | 25.93 | 2 | 126.6 | 1.8 | 32.8 | 4.2 |
| 3 −1 0 | 3.4180 | 26.05 | 2 | 182.8 | 3.8 | 45.9 | 8.1 |
| 1 −2 3 | 3.4129 | 26.09 | 2 | 142.9 | 2.3 | 32.5 | 4.0 |
| 2 1 −4 | 3.4083 | 26.12 | 2 | 79.0 | 0.7 | 31.2 | 3.7 |
| 3 1 −1 | 3.3917 | 26.25 | 2 | 293.9 | 9.7 | 71.6 | 19.4 |
| 2 −1 2 | 3.3915 | 26.26 | 2 | 95.8 | 1.0 | 35.3 | 4.7 |
| 1 2 1 | 3.3906 | 26.26 | 2 | 181.1 | 3.7 | 38.9 | 5.7 |
| −2 2 2 | 3.3162 | 26.86 | 2 | 448.4 | 21.5 | 107.2 | 41.6 |
| 2 −2 2 | 3.2957 | 27.03 | 2 | 467.2 | 23.0 | 108.9 | 42.4 |
| 2 2 −4 | 3.2897 | 27.08 | 2 | 507.2 | 27.0 | 121.0 | 52.1 |
| 2 2 0 | 3.2618 | 27.32 | 2 | 450.3 | 20.9 | 109.8 | 42.2 |
| 2 3 −2 | 3.1092 | 28.69 | 2 | 71.4 | 0.5 | 31.3 | 3.1 |
| −3 1 3 | 3.0570 | 29.19 | 2 | 207.3 | 3.9 | 37.1 | 4.2 |
| 1 3 −4 | 3.0549 | 29.21 | 2 | 231.3 | 4.8 | 43.2 | 5.8 |
| 1 3 0 | 3.0404 | 29.35 | 2 | 231.4 | 4.7 | 41.9 | 5.4 |
| −2 3 1 | 2.9420 | 30.36 | 2 | 154.8 | 2.0 | 44.5 | 5.7 |
| −3 2 2 | 2.9332 | 30.45 | 2 | 253.3 | 5.3 | 49.2 | 6.9 |
| 3 −2 1 | 2.9162 | 30.63 | 2 | 184.0 | 2.7 | 33.9 | 3.2 |
| 3 2 −4 | 2.9037 | 30.77 | 2 | 233.8 | 4.4 | 45.5 | 5.8 |
| 2 3 −1 | 2.8976 | 30.83 | 2 | 156.6 | 2.0 | 43.0 | 5.1 |
| 0 0 4 | 2.8642 | 31.20 | 2 | 1134.7 | 100.0 | 191.6 | 100.0 |
| 0 4 −2 | 2.8610 | 31.24 | 2 | 1117.8 | 96.8 | 189.6 | 97.7 |
| 4 0 −2 | 2.8247 | 31.65 | 2 | 1105.7 | 92.1 | 189.5 | 95.3 |
| 0 4 −1 | 2.7746 | 32.24 | 2 | 196.8 | 2.8 | 35.7 | 3.3 |
| 2 1 −5 | 2.7584 | 32.43 | 2 | 88.6 | 0.6 | 34.6 | 3.0 |
| 1 −2 4 | 2.7558 | 32.46 | 2 | 178.5 | 2.3 | 35.9 | 3.3 |
| 2 2 1 | 2.7474 | 32.57 | 2 | 253.3 | 4.5 | 39.8 | 4.0 |
| 1 2 2 | 2.7428 | 32.62 | 2 | 178.4 | 2.2 | 39.1 | 3.8 |
| 4 0 −1 | 2.7356 | 32.71 | 2 | 192.2 | 2.6 | 36.1 | 3.3 |
| −1 3 2 | 2.6331 | 34.02 | 2 | 276.2 | 4.9 | 68.9 | 11.0 |
| −3 1 4 | 2.6296 | 34.07 | 2 | 188.6 | 2.3 | 48.6 | 5.5 |
| 1 3 −5 | 2.6262 | 34.11 | 2 | 203.6 | 2.7 | 52.3 | 6.3 |
| 3 −3 1 | 2.6229 | 34.16 | 2 | 298.3 | 5.7 | 79.3 | 14.5 |
| −2 3 2 | 2.6193 | 34.21 | 2 | 142.1 | 1.3 | 38.5 | 3.4 |
| −3 2 3 | 2.6149 | 34.27 | 2 | 279.0 | 4.9 | 55.7 | 7.1 |
| 3 3 −4 | 2.5981 | 34.49 | 2 | 135.9 | 1.2 | 37.2 | 3.1 |
| 3 2 −5 | 2.5949 | 34.54 | 2 | 182.2 | 2.1 | 37.1 | 3.1 |
| 3 −2 2 | 2.5948 | 34.54 | 2 | 208.0 | 2.7 | 42.6 | 4.1 |
| 3 1 1 | 2.5910 | 34.59 | 2 | 266.1 | 4.4 | 69.5 | 10.9 |
| 3 2 0 | 2.5705 | 34.88 | 2 | 183.7 | 2.1 | 38.8 | 3.3 |
| 2 −4 1 | 2.5666 | 34.93 | 2 | 192.9 | 2.3 | 38.3 | 3.2 |
| 2 0 −5 | 2.5660 | 34.94 | 2 | 237.0 | 3.4 | 50.2 | 5.6 |
| 0 2 −5 | 2.5632 | 34.98 | 2 | 255.6 | 4.0 | 57.8 | 7.4 |
| 0 4 −4 | 2.5615 | 35.00 | 2 | 242.9 | 3.6 | 51.9 | 5.9 |
| 0 2 3 | 2.5593 | 35.03 | 2 | 235.4 | 3.3 | 49.0 | 5.3 |
| 0 4 0 | 2.5576 | 35.06 | 2 | 267.0 | 4.3 | 53.8 | 6.4 |
| −4 2 1 | 2.5468 | 35.21 | 2 | 237.5 | 3.4 | 47.6 | 4.9 |
| 4 0 −4 | 2.5446 | 35.24 | 2 | 278.7 | 4.6 | 56.0 | 6.8 |
| 2 0 3 | 2.5433 | 35.26 | 2 | 190.6 | 2.2 | 40.2 | 3.5 |
| 2 4 −3 | 2.5384 | 35.33 | 2 | 313.5 | 5.8 | 63.9 | 8.8 |
| 4 0 0 | 2.5224 | 35.56 | 2 | 244.7 | 3.5 | 49.0 | 5.1 |
| 4 2 −3 | 2.5192 | 35.61 | 2 | 302.9 | 5.3 | 59.9 | 7.7 |
| −2 2 4 | 2.3454 | 38.35 | 2 | 478.2 | 11.3 | 49.6 | 4.6 |
| −2 4 1 | 2.3452 | 38.35 | 2 | 550.6 | 15.0 | 68.0 | 8.6 |
| 2 −4 3 | 2.3393 | 38.45 | 2 | 511.4 | 12.9 | 55.8 | 5.8 |
| 2 2 −6 | 2.3374 | 38.48 | 2 | 508.8 | 12.7 | 57.3 | 6.1 |
| −4 2 3 | 2.3351 | 38.52 | 2 | 519.8 | 13.2 | 61.4 | 7.0 |
| 2 −2 4 | 2.3309 | 38.60 | 2 | 517.2 | 13.1 | 57.1 | 6.0 |
| 2 4 −5 | 2.3265 | 38.67 | 2 | 452.9 | 10.0 | 45.5 | 3.8 |
| 4 −2 1 | 2.3193 | 38.80 | 2 | 571.1 | 15.7 | 73.0 | 9.7 |
| 2 2 2 | 2.3174 | 38.83 | 2 | 529.9 | 13.5 | 65.0 | 7.7 |
| 4 2 −5 | 2.3152 | 38.87 | 2 | 432.2 | 9.0 | 42.3 | 3.3 |
| 2 4 −1 | 2.3151 | 38.87 | 2 | 467.0 | 10.5 | 51.4 | 4.8 |
| 4 2 −1 | 2.2971 | 39.19 | 2 | 428.2 | 8.7 | 42.4 | 3.2 |
| −1 1 5 | 2.2086 | 40.83 | 2 | 205.3 | 1.8 | 54.1 | 4.9 |
| 3 −3 3 | 2.1971 | 41.05 | 2 | 161.3 | 1.1 | 43.1 | 3.1 |
| 0 4 −6 | 2.0261 | 44.69 | 2 | 818.9 | 23.6 | 147.5 | 30.9 |
| 4 −4 0 | 2.0240 | 44.74 | 2 | 758.4 | 20.2 | 133.3 | 25.2 |
| 4 0 −6 | 2.0223 | 44.78 | 2 | 810.5 | 23.0 | 149.6 | 31.7 |
| 0 4 2 | 2.0223 | 44.78 | 2 | 753.4 | 19.9 | 134.6 | 25.6 |
| 4 0 2 | 2.0002 | 45.30 | 2 | 759.0 | 19.7 | 136.3 | 25.8 |
| 4 4 −4 | 1.9964 | 45.39 | 2 | 783.8 | 20.9 | 147.5 | 30.1 |
| 3 −5 1 | 1.9680 | 46.09 | 2 | 263.1 | 2.3 | 59.4 | 4.7 |
| 4 4 −3 | 1.9638 | 46.19 | 2 | 248.4 | 2.0 | 49.7 | 3.3 |
| 3 5 −4 | 1.9442 | 46.68 | 2 | 172.4 | 0.9 | 53.3 | 3.7 |
| −1 5 1 | 1.9384 | 46.83 | 2 | 251.6 | 2.0 | 73.9 | 7.2 |
| 1 3 −7 | 1.9376 | 46.85 | 2 | 268.9 | 2.3 | 75.7 | 7.5 |
| 1 −3 6 | 1.9360 | 46.89 | 2 | 215.7 | 1.5 | 58.9 | 4.5 |
| 5 3 −4 | 1.9326 | 46.98 | 2 | 280.0 | 2.5 | 65.1 | 5.5 |
| −5 1 5 | 1.9299 | 47.05 | 2 | 243.7 | 1.9 | 70.9 | 6.5 |
| 5 −3 0 | 1.9254 | 47.17 | 2 | 234.5 | 1.7 | 65.3 | 5.5 |
| 5 1 −6 | 1.9229 | 47.23 | 2 | 187.8 | 1.1 | 54.1 | 3.8 |
| 3 1 3 | 1.9177 | 47.37 | 2 | 299.0 | 2.8 | 82.7 | 8.8 |
| −4 4 2 | 1.9123 | 47.51 | 2 | 292.2 | 2.6 | 62.7 | 5.0 |
| 4 −4 2 | 1.9045 | 47.72 | 2 | 252.8 | 1.9 | 56.8 | 4.1 |
| 4 2 −7 | 1.9017 | 47.79 | 2 | 276.7 | 2.3 | 58.9 | 4.4 |
| 4 −2 3 | 1.8947 | 47.98 | 2 | 228.9 | 1.6 | 51.6 | 3.3 |
| 2 4 1 | 1.8935 | 48.01 | 2 | 271.9 | 2.2 | 55.7 | 3.9 |
| 4 2 1 | 1.8817 | 48.33 | 2 | 273.4 | 2.2 | 56.9 | 4.0 |
| 5 3 −6 | 1.8370 | 49.58 | 2 | 241.9 | 1.6 | 56.6 | 3.8 |
| 0 2 −7 | 1.8123 | 50.31 | 2 | 386.9 | 4.0 | 41.1 | 2.0 |
| −5 3 4 | 1.7470 | 52.32 | 2 | 267.7 | 1.8 | 75.8 | 6.3 |
| 3 −3 5 | 1.7410 | 52.52 | 2 | 311.1 | 2.4 | 90.5 | 8.9 |
| 2 2 −8 | 1.7287 | 52.92 | 2 | 166.4 | 0.7 | 57.7 | 3.6 |
| 3 5 −1 | 1.7275 | 52.96 | 2 | 213.7 | 1.1 | 64.2 | 4.4 |
| −4 4 4 | 1.6581 | 55.37 | 2 | 539.5 | 6.3 | 96.5 | 9.3 |
| 4 −4 4 | 1.6478 | 55.74 | 2 | 567.2 | 6.9 | 100.8 | 10.0 |
| 4 4 −8 | 1.6449 | 55.85 | 2 | 626.0 | 8.3 | 124.4 | 15.2 |
| 4 4 0 | 1.6309 | 56.37 | 2 | 527.5 | 5.8 | 99.6 | 9.6 |
| 2 6 −1 | 1.6247 | 56.61 | 2 | 278.2 | 1.6 | 56.8 | 3.1 |
| 6 2 −1 | 1.6077 | 57.26 | 2 | 271.2 | 1.5 | 58.7 | 3.2 |
| −1 1 7 | 1.6063 | 57.31 | 2 | 269.2 | 1.4 | 80.7 | 6.1 |
| 1 −7 4 | 1.6053 | 57.35 | 2 | 230.2 | 1.1 | 68.3 | 4.4 |
| −3 6 1 | 1.6047 | 57.37 | 2 | 246.6 | 1.2 | 58.7 | 3.2 |
| 7 1 −3 | 1.5776 | 58.45 | 2 | 199.9 | 0.8 | 61.6 | 3.5 |
| 4 −6 3 | 1.5310 | 60.41 | 2 | 398.7 | 2.8 | 60.5 | 3.2 |
| 4 −2 5 | 1.5211 | 60.85 | 2 | 402.2 | 2.8 | 62.3 | 3.3 |
| 4 4 1 | 1.4985 | 61.87 | 2 | 269.6 | 1.2 | 62.8 | 3.3 |
| −7 2 5 | 1.4806 | 62.70 | 2 | 245.3 | 1.0 | 62.2 | 3.2 |
| 0 0 8 | 1.4321 | 65.08 | 2 | 522.2 | 4.1 | 104.8 | 8.6 |
| 0 8 −4 | 1.4305 | 65.16 | 2 | 490.4 | 3.6 | 99.3 | 7.7 |
| 8 0 −4 | 1.4123 | 66.10 | 2 | 458.8 | 3.1 | 94.2 | 6.8 |
| 2 8 −5 | 1.3822 | 67.74 | 2 | 294.2 | 1.2 | 67.2 | 3.3 |
| 2 −8 1 | 1.3523 | 69.45 | 2 | 382.2 | 1.9 | 71.9 | 3.7 |
| 2 2 −10 | 1.3519 | 69.47 | 2 | 382.8 | 1.9 | 69.2 | 3.4 |
| 2 −2 8 | 1.3473 | 69.74 | 2 | 391.3 | 2.0 | 70.4 | 3.5 |
| 2 2 6 | 1.3441 | 69.93 | 2 | 384.2 | 1.9 | 72.9 | 3.7 |

### Limits

As a test, six supercells were drawn from the harmonic phonons' own distribution of displacements, with zero-point motion. This is the rms force that the harmonic constants miss in them, as a share of the whole, at the first of 100, 300 and 600 K where it passes 40%. The test's supercell is smaller than the phonons', and has harmonic constants of its own. A large share need not shift an element's mean frequency much.

| T (K) | All atoms of S446 | Mn | Br | Sr | Cs | Hg | Pb |
| --- | --- | --- | --- | --- | --- | --- | --- |
| 100 | 31% | 30% | 31% | 25% | 42% | 35% | 28% |
| 300 | 50% | 55% | 48% | 34% | 60% | 56% | 49% |

Texture, absorption, anomalous scattering and diffuse scattering are left out. The peaks' angles have no error bar, since the learned potential's relaxed structure is too far from DFT's for their lines to be compared. The neutron pattern is the nuclei's alone, with no magnetic lines. Neutrons are strongly absorbed by natural Hg, and that absorption is left out. For these phonons DFT's structure of S446 was relaxed afresh in the learned potential, which changed it by −1.0% in volume and up to 0.31 Å in an atom's place. Only the thermal motion and expansion come from the result, which can differ from the search's structure too. With the force constants interpolated between the supercell's own wave vectors, S446 has imaginary modes down to 0.21i THz, which are left out of any sum that meets them. At q = (7/17, −7/17, 4/17) in the conventional cell's reciprocal axes, interpolation gives 0.21i THz, and a supercell that holds that wave vector gives 0.21i THz. So the potential has a weak instability there, and values that hang on the lowest modes are unsure. In S446 50% of the rms force at 300 K isn't harmonic, so its values at that temperature and above are rough. For Cs in S446 42% of the rms force isn't harmonic at 100 K, so that element's motion is rough from there. No separate long-range electric term is added to the phonons, so the splitting of longitudinal from transverse optical modes is missing at Γ and rough near it. Fluorescence from Mn would raise the background at this wavelength (copper Kα₁).

The expansion behind the warm cell proved to hang on the size of the strains used to find it, so that cell and its lines' angles are rough.

## Local structure and the atoms' vibrations of polymorph S446

The phonons here are calculated in the learned interatomic potential that was used for the structure search.

Total scattering and X-ray absorption fine structure see distances between atoms, blurred by vibration. Neighbours tend to move together, so the blur is less than their separate motions would give. For two atoms joined by the unit vector d, the mean square relative displacement is σ² = d·U₁·d + d·U₂·d − 2⟨(d·u₁)(d·u₂)⟩, where U is an atom's own mean square displacement and the last term is summed over all the phonons with their phases.

### Polymorph S446

The phonons are the learned potential's, from a supercell of 1360 atoms and a mesh of 8×8×6 wave vectors. Distances are those of its static structure, with no thermal expansion.

#### Near contacts

Each row is a set of contacts that symmetry makes equal, in the first shell of its two elements. Two elements are listed if their shortest distance is within 1.25 times the larger of their nearest-neighbour distances. A shell ends at the widest gap in their distances that begins within 1.35 times the shortest. σ² is in Å². The last column is the share of the two atoms' separate motion at 300 K that their moving together removes.

| Pair | Length (Å) | In the primitive cell | σ² at 20 K | σ² at 100 K | σ² at 200 K | σ² at 300 K | σ² at 450 K | σ² at 600 K | Correlation |
| --- | --- | --- | --- | --- | --- | --- | --- | --- | --- |
| Mn–Br | 2.595 | 1 | 0.0035 | 0.0056 | 0.0096 | 0.0138 | 0.0204 | 0.0270 | 91% |
| Mn–Br | 2.653 | 1 | 0.0036 | 0.0057 | 0.0097 | 0.0141 | 0.0208 | 0.0276 | 69% |
| Mn–Br | 2.664 | 1 | 0.0039 | 0.0067 | 0.0118 | 0.0172 | 0.0254 | 0.0337 | 64% |
| Mn–Br | 2.671 | 1 | 0.0039 | 0.0061 | 0.0104 | 0.0151 | 0.0224 | 0.0297 | 69% |
| Mn–Br | 2.677 | 1 | 0.0035 | 0.0050 | 0.0084 | 0.0120 | 0.0177 | 0.0235 | 72% |
| Mn–Br | 2.692 | 1 | 0.0037 | 0.0055 | 0.0092 | 0.0134 | 0.0197 | 0.0261 | 71% |
| Mn–Br | 2.696 | 1 | 0.0035 | 0.0051 | 0.0085 | 0.0122 | 0.0180 | 0.0238 | 69% |
| Mn–Br | 2.708 | 1 | 0.0038 | 0.0057 | 0.0097 | 0.0140 | 0.0207 | 0.0275 | 67% |
| Mn–Br | 2.710 | 1 | 0.0042 | 0.0069 | 0.0120 | 0.0175 | 0.0259 | 0.0344 | 63% |
| Mn–Br | 2.719 | 1 | 0.0041 | 0.0063 | 0.0108 | 0.0158 | 0.0233 | 0.0309 | 62% |
| Mn–Br | 2.722 | 1 | 0.0041 | 0.0063 | 0.0109 | 0.0158 | 0.0234 | 0.0310 | 61% |
| Mn–Br | 3.286 | 1 | 0.0241 | 0.1032 | 0.2048 | 0.3067 | 0.4597 | 0.6128 | −66% |
| Sr–Br | 2.926 | 1 | 0.0025 | 0.0032 | 0.0050 | 0.0072 | 0.0105 | 0.0138 | 82% |
| Sr–Br | 2.948 | 1 | 0.0026 | 0.0034 | 0.0056 | 0.0080 | 0.0118 | 0.0156 | 88% |
| Sr–Br | 2.951 | 1 | 0.0026 | 0.0035 | 0.0056 | 0.0080 | 0.0118 | 0.0156 | 80% |
| Sr–Br | 2.957 | 1 | 0.0026 | 0.0036 | 0.0060 | 0.0086 | 0.0126 | 0.0167 | 85% |
| Sr–Br | 2.958 | 1 | 0.0028 | 0.0041 | 0.0070 | 0.0101 | 0.0149 | 0.0197 | 79% |
| Sr–Br | 2.962 | 1 | 0.0026 | 0.0036 | 0.0058 | 0.0084 | 0.0123 | 0.0163 | 80% |
| Sr–Br | 2.963 | 1 | 0.0027 | 0.0037 | 0.0061 | 0.0087 | 0.0128 | 0.0169 | 85% |
| Sr–Br | 2.966 | 1 | 0.0028 | 0.0043 | 0.0072 | 0.0104 | 0.0154 | 0.0204 | 79% |
| Sr–Br | 2.973 | 1 | 0.0027 | 0.0039 | 0.0065 | 0.0094 | 0.0138 | 0.0183 | 83% |
| Sr–Br | 2.982 | 1 | 0.0027 | 0.0038 | 0.0063 | 0.0091 | 0.0134 | 0.0178 | 76% |
| Sr–Br | 3.091 | 1 | 0.0036 | 0.0061 | 0.0108 | 0.0158 | 0.0235 | 0.0312 | 71% |
| Sr–Br | 3.093 | 1 | 0.0036 | 0.0061 | 0.0109 | 0.0160 | 0.0237 | 0.0315 | 68% |
| Cs–Br | 3.511 | 1 | 0.0044 | 0.0093 | 0.0175 | 0.0259 | 0.0386 | 0.0514 | 77% |
| Cs–Br | 3.529 | 1 | 0.0044 | 0.0090 | 0.0168 | 0.0249 | 0.0371 | 0.0493 | 77% |
| Cs–Br | 3.530 | 1 | 0.0045 | 0.0093 | 0.0174 | 0.0257 | 0.0383 | 0.0510 | 74% |
| Cs–Br | 3.550 | 1 | 0.0046 | 0.0098 | 0.0184 | 0.0273 | 0.0407 | 0.0542 | 75% |
| Cs–Br | 3.552 | 1 | 0.0044 | 0.0091 | 0.0171 | 0.0252 | 0.0376 | 0.0501 | 72% |
| Cs–Br | 3.554 | 1 | 0.0046 | 0.0098 | 0.0185 | 0.0274 | 0.0409 | 0.0544 | 78% |
| Cs–Br | 3.560 | 1 | 0.0046 | 0.0097 | 0.0183 | 0.0271 | 0.0404 | 0.0538 | 72% |
| Cs–Br | 3.586 | 1 | 0.0053 | 0.0128 | 0.0244 | 0.0362 | 0.0541 | 0.0720 | 73% |
| Cs–Br | 3.593 | 1 | 0.0048 | 0.0107 | 0.0203 | 0.0301 | 0.0450 | 0.0599 | 72% |
| Cs–Br | 3.603 | 1 | 0.0050 | 0.0115 | 0.0217 | 0.0322 | 0.0481 | 0.0641 | 63% |
| Cs–Br | 3.604 | 1 | 0.0051 | 0.0119 | 0.0226 | 0.0335 | 0.0501 | 0.0666 | 70% |
| Cs–Br | 3.607 | 1 | 0.0052 | 0.0120 | 0.0228 | 0.0338 | 0.0505 | 0.0672 | 68% |
| Cs–Br | 3.618 | 1 | 0.0054 | 0.0132 | 0.0251 | 0.0373 | 0.0558 | 0.0743 | 71% |
| Cs–Br | 3.624 | 1 | 0.0050 | 0.0114 | 0.0216 | 0.0321 | 0.0479 | 0.0638 | 61% |
| Cs–Br | 3.624 | 1 | 0.0052 | 0.0122 | 0.0233 | 0.0346 | 0.0517 | 0.0688 | 70% |
| Cs–Br | 3.631 | 1 | 0.0053 | 0.0127 | 0.0242 | 0.0360 | 0.0538 | 0.0716 | 64% |
| Cs–Br | 3.639 | 1 | 0.0054 | 0.0130 | 0.0247 | 0.0368 | 0.0549 | 0.0731 | 67% |
| Cs–Br | 3.642 | 1 | 0.0059 | 0.0152 | 0.0293 | 0.0436 | 0.0651 | 0.0867 | 79% |
| Cs–Br | 3.644 | 1 | 0.0056 | 0.0139 | 0.0266 | 0.0395 | 0.0590 | 0.0786 | 70% |
| Cs–Br | 3.656 | 1 | 0.0057 | 0.0144 | 0.0276 | 0.0411 | 0.0614 | 0.0817 | 73% |
| Cs–Br | 3.665 | 1 | 0.0053 | 0.0128 | 0.0245 | 0.0363 | 0.0543 | 0.0723 | 54% |
| Cs–Br | 3.667 | 1 | 0.0061 | 0.0159 | 0.0306 | 0.0456 | 0.0681 | 0.0907 | 63% |
| Cs–Br | 3.668 | 1 | 0.0055 | 0.0137 | 0.0261 | 0.0389 | 0.0581 | 0.0773 | 59% |
| Cs–Br | 3.673 | 1 | 0.0062 | 0.0163 | 0.0313 | 0.0467 | 0.0698 | 0.0930 | 73% |
| Cs–Br | 3.674 | 1 | 0.0056 | 0.0138 | 0.0263 | 0.0392 | 0.0585 | 0.0779 | 58% |
| Cs–Br | 3.681 | 1 | 0.0060 | 0.0152 | 0.0292 | 0.0434 | 0.0649 | 0.0864 | 66% |
| Cs–Br | 3.685 | 1 | 0.0061 | 0.0157 | 0.0303 | 0.0451 | 0.0674 | 0.0898 | 68% |
| Cs–Br | 3.686 | 1 | 0.0067 | 0.0187 | 0.0362 | 0.0540 | 0.0807 | 0.1075 | 62% |
| Cs–Br | 3.687 | 1 | 0.0061 | 0.0161 | 0.0310 | 0.0462 | 0.0691 | 0.0920 | 56% |
| Cs–Br | 3.689 | 1 | 0.0057 | 0.0142 | 0.0273 | 0.0406 | 0.0606 | 0.0807 | 53% |
| Cs–Br | 3.709 | 1 | 0.0061 | 0.0161 | 0.0311 | 0.0463 | 0.0692 | 0.0921 | 62% |
| Cs–Br | 3.713 | 1 | 0.0060 | 0.0161 | 0.0311 | 0.0463 | 0.0692 | 0.0922 | 51% |
| Cs–Br | 3.713 | 1 | 0.0061 | 0.0158 | 0.0305 | 0.0454 | 0.0679 | 0.0904 | 58% |
| Cs–Br | 3.732 | 1 | 0.0074 | 0.0214 | 0.0415 | 0.0619 | 0.0927 | 0.1234 | 61% |
| Cs–Br | 3.735 | 1 | 0.0080 | 0.0242 | 0.0471 | 0.0704 | 0.1053 | 0.1403 | 65% |
| Cs–Br | 3.741 | 1 | 0.0064 | 0.0175 | 0.0339 | 0.0505 | 0.0755 | 0.1006 | 50% |
| Cs–Br | 3.743 | 1 | 0.0066 | 0.0184 | 0.0356 | 0.0530 | 0.0793 | 0.1057 | 43% |
| Cs–Br | 3.763 | 1 | 0.0065 | 0.0178 | 0.0344 | 0.0513 | 0.0768 | 0.1023 | 48% |
| Cs–Br | 3.766 | 1 | 0.0082 | 0.0253 | 0.0494 | 0.0737 | 0.1104 | 0.1471 | 50% |
| Cs–Br | 3.769 | 1 | 0.0069 | 0.0198 | 0.0383 | 0.0571 | 0.0855 | 0.1139 | 41% |
| Cs–Br | 3.782 | 1 | 0.0074 | 0.0219 | 0.0425 | 0.0635 | 0.0950 | 0.1265 | 48% |
| Cs–Br | 3.785 | 1 | 0.0069 | 0.0199 | 0.0386 | 0.0576 | 0.0861 | 0.1148 | 33% |
| Cs–Br | 3.812 | 1 | 0.0075 | 0.0218 | 0.0424 | 0.0633 | 0.0948 | 0.1263 | 56% |
| Cs–Br | 3.818 | 1 | 0.0116 | 0.0417 | 0.0823 | 0.1231 | 0.1844 | 0.2457 | 49% |
| Cs–Br | 3.820 | 1 | 0.0095 | 0.0315 | 0.0617 | 0.0922 | 0.1381 | 0.1841 | 44% |
| Cs–Br | 3.829 | 1 | 0.0083 | 0.0260 | 0.0508 | 0.0758 | 0.1135 | 0.1512 | 40% |
| Cs–Br | 3.843 | 1 | 0.0096 | 0.0319 | 0.0627 | 0.0936 | 0.1402 | 0.1869 | 36% |
| Cs–Br | 3.845 | 1 | 0.0077 | 0.0232 | 0.0451 | 0.0674 | 0.1009 | 0.1344 | 35% |
| Cs–Br | 3.865 | 1 | 0.0082 | 0.0253 | 0.0494 | 0.0737 | 0.1103 | 0.1470 | 33% |
| Cs–Br | 3.868 | 1 | 0.0074 | 0.0221 | 0.0430 | 0.0642 | 0.0961 | 0.1280 | 21% |
| Cs–Br | 3.880 | 1 | 0.0080 | 0.0247 | 0.0483 | 0.0721 | 0.1080 | 0.1438 | 31% |
| Cs–Br | 3.889 | 1 | 0.0079 | 0.0246 | 0.0480 | 0.0717 | 0.1073 | 0.1430 | 22% |
| Cs–Br | 3.913 | 1 | 0.0118 | 0.0424 | 0.0835 | 0.1250 | 0.1872 | 0.2495 | 24% |
| Cs–Br | 3.923 | 1 | 0.0088 | 0.0284 | 0.0556 | 0.0830 | 0.1243 | 0.1657 | 25% |
| Cs–Br | 3.947 | 1 | 0.0114 | 0.0412 | 0.0811 | 0.1213 | 0.1818 | 0.2423 | 11% |
| Cs–Br | 3.949 | 1 | 0.0151 | 0.0591 | 0.1169 | 0.1750 | 0.2623 | 0.3497 | 7% |
| Cs–Br | 3.963 | 1 | 0.0094 | 0.0317 | 0.0621 | 0.0928 | 0.1390 | 0.1853 | 13% |
| Cs–Br | 3.965 | 1 | 0.0113 | 0.0414 | 0.0816 | 0.1221 | 0.1829 | 0.2438 | 10% |
| Cs–Br | 3.987 | 1 | 0.0129 | 0.0478 | 0.0944 | 0.1412 | 0.2116 | 0.2821 | 4% |
| Cs–Br | 4.003 | 1 | 0.0089 | 0.0299 | 0.0587 | 0.0877 | 0.1313 | 0.1749 | 7% |
| Cs–Br | 4.008 | 1 | 0.0218 | 0.0916 | 0.1820 | 0.2726 | 0.4087 | 0.5448 | −5% |
| Cs–Br | 4.035 | 1 | 0.0142 | 0.0546 | 0.1080 | 0.1616 | 0.2422 | 0.3229 | −4% |
| Cs–Br | 4.054 | 1 | 0.0208 | 0.0868 | 0.1724 | 0.2582 | 0.3871 | 0.5161 | −4% |
| Cs–Br | 4.081 | 1 | 0.0131 | 0.0491 | 0.0971 | 0.1453 | 0.2177 | 0.2901 | −7% |
| Cs–Br | 4.109 | 1 | 0.0151 | 0.0592 | 0.1172 | 0.1755 | 0.2630 | 0.3506 | −4% |
| Cs–Br | 4.124 | 1 | 0.0115 | 0.0421 | 0.0831 | 0.1243 | 0.1862 | 0.2481 | −10% |
| Cs–Br | 4.128 | 1 | 0.0135 | 0.0507 | 0.1002 | 0.1500 | 0.2247 | 0.2995 | −1% |
| Cs–Br | 4.132 | 1 | 0.0147 | 0.0580 | 0.1147 | 0.1717 | 0.2574 | 0.3431 | −15% |
| Cs–Br | 4.134 | 1 | 0.0140 | 0.0539 | 0.1067 | 0.1597 | 0.2393 | 0.3190 | −5% |
| Cs–Br | 4.148 | 1 | 0.0127 | 0.0479 | 0.0947 | 0.1417 | 0.2123 | 0.2829 | −8% |
| Cs–Br | 4.236 | 1 | 0.0137 | 0.0523 | 0.1035 | 0.1549 | 0.2321 | 0.3094 | −4% |
| Cs–Br | 4.241 | 1 | 0.0135 | 0.0523 | 0.1034 | 0.1548 | 0.2320 | 0.3092 | −16% |
| Cs–Br | 4.294 | 1 | 0.0202 | 0.0846 | 0.1681 | 0.2518 | 0.3775 | 0.5032 | −19% |
| Cs–Br | 4.342 | 1 | 0.0139 | 0.0535 | 0.1057 | 0.1583 | 0.2372 | 0.3161 | −11% |
| Cs–Br | 4.400 | 1 | 0.0185 | 0.0754 | 0.1495 | 0.2240 | 0.3357 | 0.4475 | −26% |
| Cs–Br | 4.456 | 1 | 0.0140 | 0.0540 | 0.1068 | 0.1598 | 0.2395 | 0.3192 | −18% |
| Cs–Br | 4.557 | 1 | 0.0315 | 0.1415 | 0.2818 | 0.4224 | 0.6334 | 0.8445 | −49% |
| Cs–Br | 4.576 | 1 | 0.0229 | 0.0988 | 0.1964 | 0.2943 | 0.4412 | 0.5882 | −38% |
| Cs–Br | 4.636 | 1 | 0.0129 | 0.0488 | 0.0964 | 0.1443 | 0.2162 | 0.2882 | −9% |
| Cs–Br | 4.670 | 1 | 0.0145 | 0.0564 | 0.1117 | 0.1672 | 0.2505 | 0.3339 | −22% |
| Cs–Br | 4.693 | 1 | 0.0241 | 0.1033 | 0.2055 | 0.3079 | 0.4616 | 0.6154 | −25% |
| Cs–Br | 4.729 | 1 | 0.0160 | 0.0644 | 0.1277 | 0.1912 | 0.2866 | 0.3820 | −20% |
| Cs–Br | 4.731 | 1 | 0.0142 | 0.0550 | 0.1087 | 0.1627 | 0.2439 | 0.3250 | 1% |
| Hg–Br | 2.581 | 1 | 0.0030 | 0.0080 | 0.0151 | 0.0224 | 0.0333 | 0.0444 | 80% |
| Hg–Br | 2.591 | 1 | 0.0028 | 0.0067 | 0.0124 | 0.0183 | 0.0273 | 0.0363 | 67% |
| Hg–Br | 2.840 | 1 | 0.0041 | 0.0114 | 0.0218 | 0.0325 | 0.0485 | 0.0646 | 53% |
| Hg–Br | 2.867 | 1 | 0.0044 | 0.0123 | 0.0236 | 0.0351 | 0.0525 | 0.0699 | 59% |
| Hg–Br | 2.973 | 1 | 0.0064 | 0.0209 | 0.0407 | 0.0608 | 0.0910 | 0.1213 | 25% |
| Hg–Br | 3.106 | 1 | 0.0072 | 0.0243 | 0.0477 | 0.0712 | 0.1066 | 0.1421 | 11% |
| Pb–Br | 2.860 | 1 | 0.0025 | 0.0043 | 0.0076 | 0.0111 | 0.0164 | 0.0218 | 81% |
| Pb–Br | 2.875 | 1 | 0.0023 | 0.0036 | 0.0063 | 0.0091 | 0.0135 | 0.0179 | 80% |
| Pb–Br | 2.902 | 1 | 0.0026 | 0.0043 | 0.0076 | 0.0111 | 0.0165 | 0.0219 | 77% |
| Pb–Br | 2.907 | 1 | 0.0024 | 0.0037 | 0.0065 | 0.0095 | 0.0140 | 0.0186 | 79% |
| Pb–Br | 2.913 | 1 | 0.0023 | 0.0037 | 0.0064 | 0.0093 | 0.0137 | 0.0182 | 81% |
| Pb–Br | 2.927 | 1 | 0.0027 | 0.0046 | 0.0083 | 0.0122 | 0.0181 | 0.0240 | 71% |
| Pb–Br | 2.937 | 1 | 0.0024 | 0.0038 | 0.0067 | 0.0097 | 0.0144 | 0.0191 | 79% |
| Pb–Br | 2.944 | 1 | 0.0027 | 0.0047 | 0.0084 | 0.0123 | 0.0183 | 0.0243 | 70% |
| Pb–Br | 2.966 | 1 | 0.0029 | 0.0053 | 0.0097 | 0.0142 | 0.0212 | 0.0281 | 77% |
| Pb–Br | 2.968 | 1 | 0.0029 | 0.0056 | 0.0103 | 0.0151 | 0.0225 | 0.0299 | 61% |
| Pb–Br | 2.970 | 1 | 0.0029 | 0.0051 | 0.0093 | 0.0136 | 0.0202 | 0.0269 | 73% |
| Pb–Br | 2.976 | 1 | 0.0026 | 0.0043 | 0.0077 | 0.0112 | 0.0166 | 0.0220 | 75% |
| Pb–Br | 2.993 | 1 | 0.0031 | 0.0060 | 0.0109 | 0.0161 | 0.0239 | 0.0318 | 59% |
| Pb–Br | 2.994 | 1 | 0.0028 | 0.0053 | 0.0096 | 0.0142 | 0.0211 | 0.0280 | 78% |
| Pb–Br | 2.996 | 1 | 0.0037 | 0.0084 | 0.0159 | 0.0235 | 0.0351 | 0.0467 | 60% |
| Pb–Br | 3.031 | 1 | 0.0030 | 0.0057 | 0.0104 | 0.0153 | 0.0227 | 0.0302 | 65% |
| Pb–Br | 3.167 | 1 | 0.0040 | 0.0105 | 0.0199 | 0.0296 | 0.0442 | 0.0588 | 48% |
| Pb–Br | 3.170 | 1 | 0.0053 | 0.0153 | 0.0297 | 0.0442 | 0.0661 | 0.0881 | 25% |

Where a shell is narrow, a measurement sees its thermal σ² and the static variance of its lengths added together. By kind, and split at any gap of over 0.2 Å, these are:

| Pair | Contacts in the primitive cell | Mean length (Å) | Static variance (Å²) | Thermal σ² at 20 K (Å²) | At 300 K | Range of lengths (Å) | Range of σ² at 300 K |
| --- | --- | --- | --- | --- | --- | --- | --- |
| Mn–Br from 2.60 Å | 11 | 2.682 | 0.0012 | 0.0038 | 0.0146 | 2.595 to 2.722 | 0.0120 to 0.0175 |
| Mn–Br from 3.29 Å | 1 | 3.286 | 0.0000 | 0.0241 | 0.3067 | 3.286 to 3.286 | 0.3067 to 0.3067 |
| Sr–Br | 12 | 2.981 | 0.0026 | 0.0028 | 0.0100 | 2.926 to 3.093 | 0.0072 to 0.0160 |
| Cs–Br | 83 | 3.894 | 0.1006 | 0.0096 | 0.0971 | 3.511 to 4.731 | 0.0249 to 0.4224 |
| Hg–Br from 2.58 Å | 2 | 2.586 | 0.0000 | 0.0029 | 0.0203 | 2.581 to 2.591 | 0.0183 to 0.0224 |
| Hg–Br from 2.84 Å | 4 | 2.946 | 0.0110 | 0.0055 | 0.0499 | 2.840 to 3.106 | 0.0325 to 0.0712 |
| Pb–Br | 18 | 2.972 | 0.0067 | 0.0030 | 0.0156 | 2.860 to 3.170 | 0.0091 to 0.0442 |

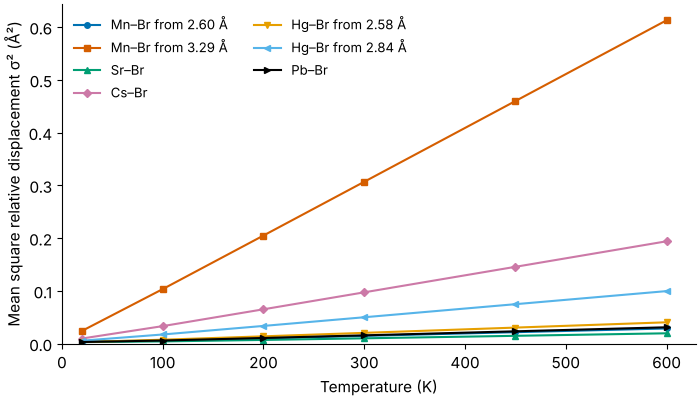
The mean σ² of each kind of near contact in S446. A stiff bond has a small value that rises slowly.

#### Pair distribution

Every pair within 13.5 Å adds a Gaussian of variance σ² at its distance. With ρᵢⱼ(r) the pairs of two elements per Å and per atom, each counted from both of its atoms, ρ the atoms per Å³ and w an element's weight, G(r) = Σ wᵢ·wⱼ·ρᵢⱼ(r)/(⟨w⟩²·r) − 4πr·ρ. Here ρ = 1/36.394. For X-rays w is taken as the atomic number, and for neutrons it is the natural element's scattering length in pymatgen's table. That length is negative for Mn, whose pairs with the other elements give negative peaks. At 300 K, in 1/Å²:

| r (Å) | X-rays | neutrons |
| --- | --- | --- |
| 1.20 | −0.41 | −0.41 |
| 1.30 | −0.45 | −0.45 |
| 1.40 | −0.48 | −0.48 |
| 1.50 | −0.52 | −0.52 |
| 1.60 | −0.55 | −0.55 |
| 1.70 | −0.59 | −0.59 |
| 1.80 | −0.62 | −0.62 |
| 1.90 | −0.66 | −0.66 |
| 2.00 | −0.69 | −0.69 |
| 2.10 | −0.72 | −0.72 |
| 2.20 | −0.75 | −0.75 |
| 2.30 | −0.76 | −0.76 |
| 2.40 | −0.71 | −0.75 |
| 2.50 | −0.57 | −0.77 |
| 2.60 | −0.39 | −0.89 |
| 2.70 | −0.20 | −0.79 |
| 2.80 | 0.31 | 0.07 |
| 2.90 | 1.09 | 1.36 |
| 3.00 | 0.91 | 1.32 |
| 3.10 | −0.01 | 0.20 |
| 3.20 | −0.53 | −0.47 |
| 3.30 | −0.56 | −0.56 |
| 3.40 | −0.28 | −0.31 |
| 3.50 | 0.16 | 0.15 |
| 3.60 | 0.55 | 0.67 |
| 3.70 | 0.77 | 1.08 |
| 3.80 | 0.77 | 1.27 |
| 3.90 | 0.61 | 1.22 |
| 4.00 | 0.38 | 1.01 |
| 4.10 | 0.16 | 0.75 |
| 4.20 | 0.00 | 0.48 |
| 4.30 | −0.10 | 0.22 |
| 4.40 | −0.12 | −0.01 |
| 4.50 | −0.09 | −0.21 |
| 4.60 | −0.04 | −0.35 |
| 4.70 | 0.00 | −0.45 |
| 4.80 | 0.01 | −0.51 |
| 4.90 | −0.02 | −0.56 |
| 5.00 | −0.09 | −0.61 |
| 5.10 | −0.18 | −0.65 |
| 5.20 | −0.28 | −0.68 |
| 5.30 | −0.34 | −0.69 |
| 5.40 | −0.33 | −0.68 |
| 5.50 | −0.21 | −0.65 |
| 5.60 | −0.04 | −0.57 |
| 5.70 | 0.06 | −0.42 |
| 5.80 | 0.08 | −0.17 |
| 5.90 | 0.03 | 0.03 |
| 6.00 | −0.03 | 0.06 |
| 6.10 | 0.00 | 0.09 |
| 6.20 | 0.12 | 0.23 |
| 6.30 | 0.28 | 0.44 |
| 6.40 | 0.45 | 0.65 |
| 6.50 | 0.56 | 0.81 |
| 6.60 | 0.59 | 0.88 |
| 6.70 | 0.51 | 0.82 |
| 6.80 | 0.34 | 0.65 |
| 6.90 | 0.10 | 0.41 |
| 7.00 | −0.15 | 0.14 |
| 7.10 | −0.39 | −0.12 |
| 7.20 | −0.58 | −0.32 |
| 7.30 | −0.70 | −0.47 |
| 7.40 | −0.76 | −0.54 |
| 7.50 | −0.73 | −0.53 |
| 7.60 | −0.62 | −0.44 |
| 7.70 | −0.42 | −0.27 |
| 7.80 | −0.17 | −0.08 |
| 7.90 | 0.09 | 0.10 |
| 8.00 | 0.25 | 0.24 |

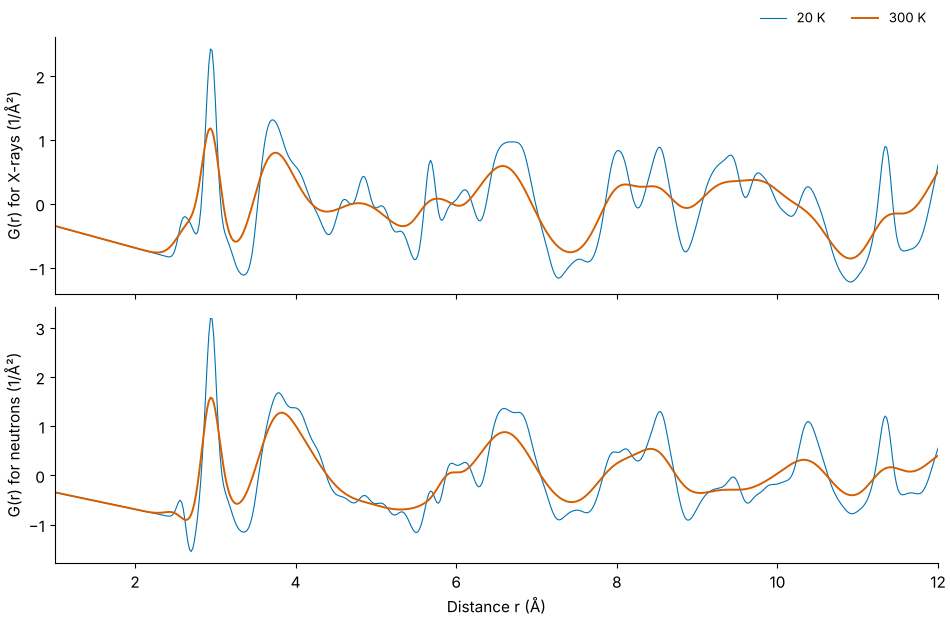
The reduced pair distribution function of S446 at 20 and 300 K, weighted for X-rays and for neutrons. The peaks' widths come from harmonic vibration alone, with no instrument's blur.

#### Kinetic energies and isotopes

An atom's kinetic energy K is half of its share of every mode's energy, and its mean force constant is its mass times its mean square angular frequency. K exceeds the classical 3kT/2 by an amount that, when hot, goes as the force constant over the mass, so among one element's sites the stiffest draws the heavy isotopes most. Modes too soft to count elsewhere are given their classical energy here. For a nominal isotope one unit heavier than the element's mean mass m, whether or not it has one, ln β = (K/kT − 3/2)/(m + 1), to first order in the mass. For the first site below at 300 K that is (40.262/25.852 − 1.5)/(54.94 + 1) = 1.03×10⁻³. Between two phases at equilibrium the difference of their 1000 ln β is the vibrational part of the fractionation, per thousand. In the heaviest elements the nucleus's size matters more.

| Element | Atoms | Nearest neighbour (Å) | K at 20 K (meV) | K at 300 K | K at 600 K | Force constant (N/m) | 1000 ln β at 300 K | At 600 K |
| --- | --- | --- | --- | --- | --- | --- | --- | --- |
| Mn | 1 | 2.595 | 12.524 | 40.262 | 78.304 | 65 | 1.03 | 0.26 |
| Mn | 1 | 2.653 | 13.047 | 40.340 | 78.343 | 69 | 1.08 | 0.27 |
| Br | 1 | 2.710 | 7.235 | 39.304 | 77.820 | 34 | 0.25 | 0.06 |
| Br | 1 | 2.927 | 7.184 | 39.327 | 77.832 | 35 | 0.26 | 0.07 |
| Br | 1 | 2.913 | 7.894 | 39.468 | 77.903 | 44 | 0.33 | 0.08 |
| Br | 1 | 2.840 | 7.951 | 39.450 | 77.894 | 43 | 0.32 | 0.08 |
| Br | 1 | 2.937 | 7.695 | 39.428 | 77.883 | 42 | 0.31 | 0.08 |
| Br | 1 | 2.902 | 7.649 | 39.406 | 77.872 | 40 | 0.30 | 0.08 |
| Br | 1 | 2.907 | 7.786 | 39.456 | 77.897 | 43 | 0.32 | 0.08 |
| Br | 1 | 2.867 | 7.587 | 39.389 | 77.863 | 39 | 0.29 | 0.07 |
| Br | 1 | 2.595 | 7.811 | 39.456 | 77.897 | 43 | 0.32 | 0.08 |
| Br | 1 | 2.875 | 7.765 | 39.455 | 77.896 | 43 | 0.32 | 0.08 |
| Br | 1 | 2.708 | 7.855 | 39.390 | 77.864 | 39 | 0.29 | 0.07 |
| Br | 1 | 2.581 | 8.109 | 39.500 | 77.920 | 46 | 0.35 | 0.09 |
| Br | 1 | 2.951 | 7.416 | 39.388 | 77.863 | 39 | 0.29 | 0.07 |
| Br | 1 | 2.677 | 7.815 | 39.390 | 77.863 | 39 | 0.29 | 0.07 |
| Br | 1 | 2.653 | 7.918 | 39.391 | 77.864 | 39 | 0.29 | 0.07 |
| Br | 1 | 2.719 | 7.599 | 39.360 | 77.848 | 37 | 0.28 | 0.07 |
| Br | 1 | 2.664 | 7.863 | 39.395 | 77.866 | 39 | 0.29 | 0.07 |
| Br | 1 | 2.692 | 7.364 | 39.333 | 77.835 | 35 | 0.27 | 0.07 |
| Br | 1 | 2.671 | 7.214 | 39.291 | 77.813 | 33 | 0.25 | 0.06 |
| Br | 1 | 2.722 | 7.774 | 39.386 | 77.861 | 39 | 0.29 | 0.07 |
| Br | 1 | 2.591 | 7.843 | 39.476 | 77.907 | 45 | 0.33 | 0.08 |
| Br | 1 | 2.696 | 8.146 | 39.475 | 77.906 | 44 | 0.33 | 0.08 |
| Br | 1 | 2.926 | 8.266 | 39.542 | 77.940 | 49 | 0.37 | 0.09 |
| Br | 1 | 2.860 | 7.689 | 39.394 | 77.866 | 39 | 0.29 | 0.07 |
| Sr | 1 | 2.948 | 11.947 | 40.168 | 78.256 | 97 | 0.61 | 0.15 |
| Sr | 1 | 2.926 | 11.186 | 40.011 | 78.177 | 86 | 0.54 | 0.14 |
| Cs | 1 | 3.529 | 5.110 | 39.008 | 77.671 | 24 | 0.07 | 0.02 |
| Cs | 1 | 3.550 | 4.923 | 38.986 | 77.660 | 22 | 0.06 | 0.02 |
| Cs | 1 | 3.644 | 4.612 | 38.952 | 77.643 | 18 | 0.05 | 0.01 |
| Cs | 1 | 3.552 | 4.843 | 38.978 | 77.656 | 21 | 0.06 | 0.01 |
| Cs | 1 | 3.554 | 4.575 | 38.950 | 77.642 | 18 | 0.05 | 0.01 |
| Cs | 1 | 3.607 | 5.080 | 38.999 | 77.667 | 23 | 0.06 | 0.02 |
| Cs | 1 | 3.586 | 5.045 | 38.995 | 77.665 | 23 | 0.06 | 0.02 |
| Cs | 1 | 3.511 | 5.143 | 39.008 | 77.671 | 24 | 0.07 | 0.02 |
| Hg | 1 | 2.581 | 6.408 | 39.285 | 77.812 | 81 | 0.10 | 0.02 |
| Pb | 1 | 2.860 | 6.798 | 39.238 | 77.787 | 76 | 0.09 | 0.02 |
| Pb | 1 | 2.875 | 6.400 | 39.186 | 77.761 | 67 | 0.08 | 0.02 |
| Pb | 1 | 2.913 | 6.668 | 39.221 | 77.778 | 73 | 0.08 | 0.02 |

### Limits

As a test, six supercells were drawn from the harmonic phonons' own distribution of displacements, with zero-point motion. This is the rms force that the harmonic constants miss in them, as a share of the whole, at the first of 100, 300 and 600 K where it passes 40%. The test's supercell is smaller than the phonons', and has harmonic constants of its own. A large share need not shift an element's mean frequency much.

| T (K) | All atoms of S446 | Mn | Br | Sr | Cs | Hg | Pb |
| --- | --- | --- | --- | --- | --- | --- | --- |
| 100 | 31% | 30% | 31% | 25% | 42% | 35% | 28% |
| 300 | 50% | 55% | 48% | 34% | 60% | 56% | 49% |

The motion is harmonic, so the peaks are symmetric. These values have no error bar of their own. For these phonons DFT's structure of S446 was relaxed afresh in the learned potential, which changed it by −1.0% in volume and up to 0.31 Å in an atom's place. The phonons are those of the result, which can differ from the search's structure too. With the force constants interpolated between the supercell's own wave vectors, S446 has imaginary modes down to 0.21i THz, which are left out of any sum that meets them. At q = (7/17, −7/17, 4/17) in the conventional cell's reciprocal axes, interpolation gives 0.21i THz, and a supercell that holds that wave vector gives 0.21i THz. So the potential has a weak instability there, and values that hang on the lowest modes are unsure. The potential has no spins, so magnetic order, its heat capacity and its coupling to the lattice are left out. In S446 50% of the rms force at 300 K isn't harmonic, so its values at that temperature and above are rough. For Cs in S446 42% of the rms force isn't harmonic at 100 K, so that element's motion is rough from there. No separate long-range electric term is added to the phonons, so the splitting of longitudinal from transverse optical modes is missing at Γ and rough near it. The Cs–Br shell has no clear end, as the next distance after 4.731 Å is 4.847 Å. Neutrons are strongly absorbed by natural Hg, and that absorption is left out.
